# Simulated properties of TaVCu18As3PO24, polymorph F2

The nominal charges in TaVCu18As3PO24 are Ta +5, V +5, Cu +1, As +5, P +5 and O -2. A structure search gave the polymorphs and their orderings their names. “The learned potential” is the interatomic potential of that search. Our DFT code, like VASP, is a plane-wave DFT code. These logs supplement a report on the compound, whose other calculations supply the inputs that aren't derived here.

F2-12, an ordering of polymorph F2, as relaxed in r²SCAN+rVV10 with no U, in fractional coordinates:
C2; a 9.501, b 13.436, c 9.616, α 90.0, β 116.3, γ 90.0
Ta 2b 0.500 0.657 0.500
V 2a 0.500 0.343 0.000
Cu 4c 0.733 0.981 0.845
Cu 4c 0.230 0.182 0.336
Cu 4c 0.274 0.016 0.664
Cu 4c 0.775 0.814 0.165
Cu 4c 0.495 0.165 0.747
Cu 4c 0.993 0.999 0.245
Cu 4c 0.232 0.152 0.833
Cu 4c 0.221 0.851 0.327
Cu 4c 0.510 0.840 0.767
As 2b 0.500 0.989 0.500
As 2a 0.500 0.673 0.000
As 2b 0.500 0.324 0.500
P 2a 0.500 0.009 0.000
O 4c 0.358 0.919 0.514
O 4c 0.148 0.079 0.473
O 4c 0.630 0.073 0.990
O 4c 0.863 0.915 0.029
O 4c 0.424 0.943 0.852
O 4c 0.585 0.061 0.666
O 4c 0.639 0.254 0.480
O 4c 0.642 0.742 0.984
O 4c 0.411 0.600 0.838
O 4c 0.589 0.742 0.675
O 4c 0.414 0.264 0.836
O 4c 0.593 0.397 0.662
Ta has 4 O at 1.87–1.89 Å; V has 4 O at 1.74–1.77 Å; Cu has 2 to 4 O at 1.88–2.30 Å (uncounted ones from 2.29); As has 4 O at 1.70–1.72 Å; P has 4 O at 1.54–1.56 Å.
By those neighbours, no two Ta share an anion; no two V share an anion; the Cu polyhedra share corners and edges with one another and form chains; no two As share an anion; no two P share an anion. All the bonds between cations and anions together form a three-dimensional network.

F2-3, an ordering of polymorph F2, as relaxed in r²SCAN+rVV10 with no U, in fractional coordinates:
P1; a 8.231, b 8.234, c 9.574, α 104.7, β 104.6, γ 109.7
Ta 0.181 0.820 0.500
V 0.842 0.159 0.501
Cu 0.287 0.246 0.164
Cu 0.590 0.952 0.656
Cu 0.716 0.752 0.343
Cu 0.410 0.041 0.831
Cu 0.326 0.662 0.245
Cu 0.998 0.005 0.750
Cu 0.626 0.926 0.170
Cu 0.924 0.618 0.668
Cu 0.048 0.411 0.344
Cu 0.754 0.713 0.837
Cu 0.655 0.326 0.248
Cu 0.338 0.674 0.755
Cu 0.960 0.591 0.169
Cu 0.248 0.285 0.658
Cu 0.383 0.076 0.333
Cu 0.075 0.376 0.831
Cu 0.994 0.003 0.251
Cu 0.675 0.345 0.753
As 0.493 0.508 0.001
As 0.510 0.490 0.501
As 0.825 0.175 0.000
P 0.162 0.840 0.000
O 0.721 0.561 0.482
O 0.779 0.950 0.529
O 0.280 0.436 0.015
O 0.227 0.033 0.989
O 0.648 0.520 0.165
O 0.350 0.473 0.336
O 0.480 0.352 0.836
O 0.527 0.651 0.665
O 0.051 0.222 0.473
O 0.110 0.598 0.535
O 0.613 0.103 0.015
O 0.567 0.721 0.987
O 0.986 0.192 0.163
O 0.672 0.143 0.335
O 0.809 0.014 0.838
O 0.858 0.329 0.667
O 0.403 0.889 0.465
O 0.440 0.279 0.520
O 0.968 0.774 0.012
O 0.898 0.387 0.986
O 0.303 0.848 0.148
O 0.000 0.811 0.328
O 0.153 0.698 0.853
O 0.190 0.001 0.673
Ta has 4 O at 1.87–1.89 Å; V has 4 O at 1.73–1.78 Å; Cu has 2 to 4 O at 1.89–2.37 Å (uncounted ones from 2.27); As has 4 O at 1.70–1.72 Å; P has 4 O at 1.54–1.56 Å.
By those neighbours, no two Ta share an anion; no two V share an anion; the Cu polyhedra share corners and edges with one another and form sheets; no two As share an anion; no two P share an anion. All the bonds between cations and anions together form a three-dimensional network.

A calculation below may use another cell or other axes, or relax the structure again.

## Charges and bonding of TaVCu18As3PO24 in polymorph F2

Values are for ordering F2-12 (C2) alone. It stands for 91% of this polymorph's weight at 300 K, which includes any orderings that have no DFT of their own.

Bader's analysis divides space at the surfaces across which the electron density has no gradient, so that each nucleus has a basin. The basins were found in the density of all electrons, rebuilt from the projector-augmented waves, with the weights of Yu and Trinkle in critic2. The smooth valence density was then added up in them, since a grid can't resolve the cusps at the nuclei.

The cell has 48 atoms, and these vectors in Å, which fix the axes x, y and z and all fractional coordinates: a₁ = (4.7506, -6.7181, -0.0025); a₂ = (4.7506, 6.7181, -0.0025); a₃ = (-4.2631, 0.0000, 8.6189). The density is that of r²SCAN+rVV10 in VASP at 600 eV, on a 3×3×2 mesh of k-points, and is tabulated on a grid of 120×120×144 points.

```
       N       E                     dE             d eps       ncg     rms          rms(c)
DAV:   1    -0.513332009283E+03   -0.51333E+03   -0.30529E+01  7256   0.105E+02    0.324E+01
DAV:   2    -0.504448425976E+03    0.88836E+01   -0.31707E+01  6744   0.705E+01    0.425E+01
DAV:   3    -0.504267525343E+03    0.18090E+00   -0.10165E+02  6720   0.103E+02    0.277E+01
DAV:   4    -0.502301367334E+03    0.19662E+01   -0.55646E+00  6648   0.174E+01    0.214E+01
DAV:   5    -0.499719702201E+03    0.25817E+01   -0.38801E+00  6608   0.328E+01    0.913E+00
DAV:   6    -0.499963152568E+03   -0.24345E+00   -0.36664E+00  6736   0.248E+01    0.894E+00
DAV:   7    -0.499727479750E+03    0.23567E+00   -0.15981E+00  6672   0.145E+01    0.437E+00
DAV:   8    -0.499711539680E+03    0.15940E-01   -0.49888E-01  6816   0.994E+00    0.318E+00
DAV:   9    -0.499683547616E+03    0.27992E-01   -0.37798E-01  6504   0.871E+00    0.273E+00
DAV:  10    -0.499646658812E+03    0.36889E-01   -0.12328E-01  7104   0.340E+00    0.129E+00
DAV:  11    -0.499639932041E+03    0.67268E-02   -0.36744E-02  6600   0.237E+00    0.556E-01
DAV:  12    -0.499640769873E+03   -0.83783E-03   -0.85557E-03  6328   0.654E-01    0.303E-01
DAV:  13    -0.499640954719E+03   -0.18485E-03   -0.45590E-03  5808   0.716E-01    0.236E-01
DAV:  14    -0.499640791237E+03    0.16348E-03   -0.13158E-03  5312   0.353E-01    0.882E-02
DAV:  15    -0.499640831546E+03   -0.40309E-04   -0.75660E-04  6408   0.186E-01    0.583E-02
DAV:  16    -0.499640828206E+03    0.33401E-05   -0.10635E-04  4312   0.104E-01
   1 F= -.49964083E+03 E0= -.49964083E+03  d E =-.160095E-14
```

This is critic2's table, with the atoms in order of atomic number. Volumes are in bohr³, each of 0.14818 Å³. The last column has the valence electrons in each basin, and the columns cp, ncp and mult, which label the sites, aren't used. Nor are Pop and Lap, the sums of the whole density and its Laplacian, which the cusps spoil.

```
* Integrated atomic properties
# Integrable properties 1 to 4
# Id   cp   ncp   Name  Z   mult     Volume            Pop             Lap          electrons
  1    1    1      O    8   --   8.31458947E+01  9.16524757E+00  1.54304589E+00  7.18141259E+00
  2    2    2      O    8   --   8.21884841E+01  9.21259764E+00  7.41632165E-01  7.15568743E+00
  3    3    3      O    8   --   8.40480123E+01  9.42671774E+00  7.99801265E-01  7.44400765E+00
  4    4    4      O    8   --   8.09466517E+01  9.07043289E+00  4.57592235E+00  7.07800627E+00
  5    5    5      O    8   --   8.00634524E+01  9.43356369E+00 -9.90993350E-01  7.43074799E+00
  6    6    6      O    8   --   7.89128207E+01  9.19645526E+00 -7.80960714E-01  7.19390191E+00
  7    7    5      O    8   --   8.00634524E+01  9.43356369E+00 -9.90993350E-01  7.43074799E+00
  8    8    6      O    8   --   7.89128207E+01  9.19645526E+00 -7.80960714E-01  7.19390191E+00
  9    9    2      O    8   --   8.21884841E+01  9.21259764E+00  7.41632165E-01  7.15568743E+00
  10   10   7      O    8   --   8.24714817E+01  9.24845267E+00 -4.51113744E+00  7.18566980E+00
  11   11   8      O    8   --   8.21200383E+01  9.20533861E+00 -3.53154175E+00  7.18579621E+00
  12   12   3      O    8   --   8.40480123E+01  9.42671774E+00  7.99801265E-01  7.44400765E+00
  13   13   9      O    8   --   7.78841136E+01  9.17118529E+00  8.11302002E+00  7.19503958E+00
  14   14   10     O    8   --   7.91977458E+01  9.16998733E+00 -1.55543295E+01  7.17165734E+00
  15   15   9      O    8   --   7.78841136E+01  9.17118529E+00  8.11302001E+00  7.19503958E+00
  16   16   10     O    8   --   7.91977458E+01  9.16998733E+00 -1.55543295E+01  7.17165734E+00
  17   17   7      O    8   --   8.24714817E+01  9.24845267E+00 -4.51113744E+00  7.18566980E+00
  18   18   1      O    8   --   8.31458947E+01  9.16524757E+00  1.54304589E+00  7.18141259E+00
  19   19   4      O    8   --   8.09466517E+01  9.07043289E+00  4.57592235E+00  7.07800627E+00
  20   20   8      O    8   --   8.21200383E+01  9.20533861E+00 -3.53154175E+00  7.18579621E+00
  21   21   11     O    8   --   7.75505580E+01  9.09368077E+00 -3.42204737E+00  7.09977339E+00
  22   22   12     O    8   --   7.80761048E+01  9.16842207E+00  2.96425972E+00  7.19273938E+00
  23   23   11     O    8   --   7.75505580E+01  9.09368077E+00 -3.42204737E+00  7.09977339E+00
  24   24   12     O    8   --   7.80761048E+01  9.16842207E+00  2.96425972E+00  7.19273938E+00
  25   25   13     P    15  --   2.03921685E+01  1.20037233E+01 -1.96575310E+00  1.29577255E+00
  26   26   14     V    23  --   5.19389711E+01  2.46404857E+01 -1.25453106E+01  1.09055821E+01
  27   27   15     Cu   29  --   8.07427105E+01  2.72221566E+01  1.09034379E+00  1.03088751E+01
  28   28   16     Cu   29  --   8.25846799E+01  2.70756830E+01  5.55368851E-02  1.03331822E+01
  29   29   17     Cu   29  --   8.00419896E+01  2.79017050E+01 -2.09142886E-01  1.03153680E+01
  30   30   18     Cu   29  --   8.26687654E+01  2.71051576E+01  5.10258128E-02  1.03349669E+01
  31   31   19     Cu   29  --   8.32152980E+01  2.70952609E+01  8.23844303E-01  1.02751818E+01
  32   32   20     Cu   29  --   8.16038799E+01  2.82653222E+01  1.42601390E+00  1.02752451E+01
  33   33   21     Cu   29  --   8.11432363E+01  2.87660849E+01  7.51454143E+00  1.03270651E+01
  34   34   22     Cu   29  --   8.10061332E+01  2.72287814E+01  3.34502160E+00  1.03202070E+01
  35   35   16     Cu   29  --   8.25846799E+01  2.70756830E+01  5.55368851E-02  1.03331822E+01
  36   36   15     Cu   29  --   8.07427105E+01  2.72221566E+01  1.09034379E+00  1.03088751E+01
  37   37   23     Cu   29  --   8.42896583E+01  2.70912030E+01  9.41560190E-01  1.02808686E+01
  38   38   19     Cu   29  --   8.32152980E+01  2.70952609E+01  8.23844303E-01  1.02751818E+01
  39   39   18     Cu   29  --   8.26687654E+01  2.71051576E+01  5.10258128E-02  1.03349669E+01
  40   40   17     Cu   29  --   8.00419896E+01  2.79017050E+01 -2.09142886E-01  1.03153680E+01
  41   41   22     Cu   29  --   8.10061332E+01  2.72287814E+01  3.34502160E+00  1.03202070E+01
  42   42   21     Cu   29  --   8.11432363E+01  2.87660849E+01  7.51454143E+00  1.03270651E+01
  43   43   20     Cu   29  --   8.16038799E+01  2.82653222E+01  1.42601390E+00  1.02752451E+01
  44   44   23     Cu   29  --   8.42896583E+01  2.70912030E+01  9.41560191E-01  1.02808686E+01
  45   45   24     As   33  --   5.19280619E+01  2.92157477E+01  7.00421726E-01  1.22891635E+01
  46   46   25     As   33  --   5.16563072E+01  2.94754108E+01 -7.87686405E-01  1.22857780E+01
  47   47   26     As   33  --   5.16948747E+01  3.66049749E+01  6.35100341E+00  1.22931781E+01
  48   48   27     Ta   73  --   7.61982061E+01  8.58360021E+01 -1.72350765E+00  1.03597343E+01
------------------------------------------------------------------------------------------------
  Sum                            3.71161201E+03  9.34403217E+02 -5.00222086E-12  4.18000007E+02
```

critic2 took 5.5 s, reading the grids included, with 16 threads (Intel(R) Xeon(R) Processor).

The basins hold 418.000 of the cell's 418 valence electrons, and fill 550.00 of its 550.00 Å³. An atom's charge is the valence count that the calculation gives it, less the electrons N in its basin. Its radius is that of a sphere of the basin's volume.

| Site | Atoms | Fractional position | Valence | N | Charge (e) | Volume (Å³) | Radius (Å) |
| --- | --- | --- | --- | --- | --- | --- | --- |
| Ta | 1 | 0.843 0.157 0.500 | 13 | 10.360 | +2.640 | 11.29 | 1.39 |
| V | 1 | 0.157 0.843 0.000 | 13 | 10.906 | +2.094 | 7.70 | 1.22 |
| Cu1 | 2 | 0.752 0.714 0.845 | 11 | 10.309 | +0.691 | 11.96 | 1.42 |
| Cu2 | 2 | 0.048 0.412 0.336 | 11 | 10.333 | +0.667 | 12.24 | 1.43 |
| Cu3 | 2 | 0.258 0.290 0.664 | 11 | 10.315 | +0.685 | 11.86 | 1.41 |
| Cu4 | 2 | 0.961 0.588 0.165 | 11 | 10.335 | +0.665 | 12.25 | 1.43 |
| Cu5 | 2 | 0.330 0.660 0.747 | 11 | 10.275 | +0.725 | 12.33 | 1.43 |
| Cu6 | 2 | 0.994 0.992 0.245 | 11 | 10.275 | +0.725 | 12.09 | 1.42 |
| Cu7 | 2 | 0.081 0.384 0.833 | 11 | 10.327 | +0.673 | 12.02 | 1.42 |
| Cu8 | 2 | 0.370 0.071 0.327 | 11 | 10.320 | +0.680 | 12.00 | 1.42 |
| Cu9 | 2 | 0.670 0.350 0.767 | 11 | 10.281 | +0.719 | 12.49 | 1.44 |
| As1 | 1 | 0.511 0.489 0.500 | 15 | 12.289 | +2.711 | 7.69 | 1.22 |
| As2 | 1 | 0.827 0.173 0.000 | 15 | 12.286 | +2.714 | 7.65 | 1.22 |
| As3 | 1 | 0.176 0.824 0.500 | 15 | 12.293 | +2.707 | 7.66 | 1.22 |
| P | 1 | 0.491 0.509 0.000 | 5 | 1.296 | +3.704 | 3.02 | 0.90 |
| O1 | 2 | 0.439 0.277 0.514 | 6 | 7.181 | -1.181 | 12.32 | 1.43 |
| O2 | 2 | 0.069 0.227 0.473 | 6 | 7.156 | -1.156 | 12.18 | 1.43 |
| O3 | 2 | 0.557 0.703 0.990 | 6 | 7.444 | -1.444 | 12.45 | 1.44 |
| O4 | 2 | 0.948 0.778 0.029 | 6 | 7.078 | -1.078 | 12.00 | 1.42 |
| O5 | 2 | 0.480 0.367 0.852 | 6 | 7.431 | -1.431 | 11.86 | 1.41 |
| O6 | 2 | 0.524 0.646 0.666 | 6 | 7.194 | -1.194 | 11.69 | 1.41 |
| O7 | 2 | 0.385 0.893 0.480 | 6 | 7.186 | -1.186 | 12.22 | 1.43 |
| O8 | 2 | 0.901 0.384 0.984 | 6 | 7.186 | -1.186 | 12.17 | 1.43 |
| O9 | 2 | 0.811 0.011 0.838 | 6 | 7.195 | -1.195 | 11.54 | 1.40 |
| O10 | 2 | 0.848 0.331 0.675 | 6 | 7.172 | -1.172 | 11.74 | 1.41 |
| O11 | 2 | 0.150 0.678 0.836 | 6 | 7.100 | -1.100 | 11.49 | 1.40 |
| O12 | 2 | 0.196 0.991 0.662 | 6 | 7.193 | -1.193 | 11.57 | 1.40 |

For an error bar the charges were found again in r²SCAN with lighter settings: 500 eV, a 2×2×2 mesh, a grid of 100×100×120 points and no rVV10.

```
* Integrated atomic properties
# Integrable properties 1 to 4
# Id   cp   ncp   Name  Z   mult     Volume            Pop             Lap          electrons
  1    1    1      O    8   --   8.31076048E+01  9.20658317E+00 -5.23555944E+00  7.17955088E+00
  2    2    2      O    8   --   8.21165755E+01  9.21994198E+00 -4.44981888E+00  7.15373647E+00
  3    3    3      O    8   --   8.40043323E+01  9.40669107E+00  9.22097803E+00  7.43964341E+00
  4    4    4      O    8   --   8.08806452E+01  9.05741213E+00  6.80097903E-01  7.07437070E+00
  5    5    5      O    8   --   7.99310769E+01  9.43118757E+00 -8.06576353E+00  7.42552567E+00
  6    6    6      O    8   --   7.88365346E+01  9.15013122E+00 -2.15372521E+01  7.19190541E+00
  7    7    5      O    8   --   7.99310769E+01  9.43118757E+00 -8.06576353E+00  7.42552567E+00
  8    8    6      O    8   --   7.88365346E+01  9.15013122E+00 -2.15372521E+01  7.19190541E+00
  9    9    2      O    8   --   8.21165755E+01  9.21994198E+00 -4.44981888E+00  7.15373647E+00
  10   10   7      O    8   --   8.24400926E+01  9.12257372E+00 -9.76107799E-01  7.18403156E+00
  11   11   8      O    8   --   8.20988197E+01  9.19814538E+00 -3.66207917E+00  7.18438256E+00
  12   12   3      O    8   --   8.40043323E+01  9.40669107E+00  9.22097803E+00  7.43964341E+00
  13   13   9      O    8   --   7.78486246E+01  9.18870775E+00 -4.22388355E+00  7.19351032E+00
  14   14   10     O    8   --   7.90951141E+01  9.27616442E+00 -3.89762588E+00  7.16896017E+00
  15   15   9      O    8   --   7.78486246E+01  9.18870775E+00 -4.22388355E+00  7.19351032E+00
  16   16   10     O    8   --   7.90951141E+01  9.27616442E+00 -3.89762589E+00  7.16896017E+00
  17   17   7      O    8   --   8.24400926E+01  9.12257372E+00 -9.76107799E-01  7.18403156E+00
  18   18   1      O    8   --   8.31076048E+01  9.20658317E+00 -5.23555942E+00  7.17955088E+00
  19   19   4      O    8   --   8.08806452E+01  9.05741213E+00  6.80097903E-01  7.07437070E+00
  20   20   8      O    8   --   8.20988197E+01  9.19814538E+00 -3.66207917E+00  7.18438256E+00
  21   21   11     O    8   --   7.74549656E+01  9.07595215E+00  2.10582474E+00  7.09546650E+00
  22   22   12     O    8   --   7.80133093E+01  9.14003675E+00  1.44571630E+00  7.19073122E+00
  23   23   11     O    8   --   7.74549656E+01  9.07595215E+00  2.10582474E+00  7.09546650E+00
  24   24   12     O    8   --   7.80133093E+01  9.14003675E+00  1.44571630E+00  7.19073122E+00
  25   25   13     P    15  --   2.06577598E+01  1.43050366E+01 -1.25794293E+01  1.31419209E+00
  26   26   14     V    23  --   5.22111998E+01  2.05302567E+01 -2.60923324E+00  1.09212028E+01
  27   27   15     Cu   29  --   8.07516130E+01  2.74255539E+01 -4.40552096E+00  1.03092504E+01
  28   28   16     Cu   29  --   8.25770340E+01  2.74105763E+01  6.66967242E+00  1.03333458E+01
  29   29   17     Cu   29  --   8.00696934E+01  2.79836822E+01 -4.52432784E+00  1.03159313E+01
  30   30   18     Cu   29  --   8.26988353E+01  2.93137063E+01  1.59209145E+00  1.03359499E+01
  31   31   19     Cu   29  --   8.32368208E+01  2.91194289E+01  4.37481632E+00  1.02753351E+01
  32   32   20     Cu   29  --   8.16402229E+01  2.72417823E+01  3.17334886E+00  1.02745734E+01
  33   33   21     Cu   29  --   8.11098042E+01  2.79660817E+01  1.09264926E-01  1.03266487E+01
  34   34   22     Cu   29  --   8.10135279E+01  3.09464495E+01 -4.09609911E+00  1.03207272E+01
  35   35   16     Cu   29  --   8.25770340E+01  2.74105763E+01  6.66967242E+00  1.03333458E+01
  36   36   15     Cu   29  --   8.07516130E+01  2.74255539E+01 -4.40552096E+00  1.03092504E+01
  37   37   23     Cu   29  --   8.43616783E+01  5.08588264E+01  3.39336297E+01  1.02816798E+01
  38   38   19     Cu   29  --   8.32368208E+01  2.91194289E+01  4.37481632E+00  1.02753351E+01
  39   39   18     Cu   29  --   8.26988353E+01  2.93137063E+01  1.59209145E+00  1.03359499E+01
  40   40   17     Cu   29  --   8.00696934E+01  2.79836822E+01 -4.52432784E+00  1.03159313E+01
  41   41   22     Cu   29  --   8.10135279E+01  3.09464495E+01 -4.09609911E+00  1.03207272E+01
  42   42   21     Cu   29  --   8.11098042E+01  2.79660817E+01  1.09264926E-01  1.03266487E+01
  43   43   20     Cu   29  --   8.16402229E+01  2.72417823E+01  3.17334886E+00  1.02745734E+01
  44   44   23     Cu   29  --   8.43616783E+01  5.08588264E+01  3.39336297E+01  1.02816798E+01
  45   45   24     As   33  --   5.20735931E+01  4.83442908E+01  1.25770230E+01  1.22957185E+01
  46   46   25     As   33  --   5.17920737E+01  2.90747116E+01  7.71016142E-01  1.22917821E+01
  47   47   26     As   33  --   5.18519754E+01  2.87811340E+01 -1.09078598E+00  1.22996884E+01
  48   48   27     Ta   73  --   7.64515557E+01  6.81430918E+01  6.46860481E+00  1.03669138E+01
------------------------------------------------------------------------------------------------
  Sum                            3.71161201E+03  9.86657751E+02  1.67021952E-11  4.18000011E+02
```

critic2 took 3.0 s, reading the grids included, with 16 threads (Intel(R) Xeon(R) Processor).

Then they were found with those settings in the hybrid HSE06.

```
       N       E                     dE             d eps       ncg     rms          rms(c)
DAV:   1    -0.337380701491E+03   -0.33738E+03   -0.10288E+01  4832   0.256E+01    0.881E+01
DAV:   2    -0.337108985758E+03    0.27172E+00   -0.39326E+00  4328   0.167E+01    0.909E+01
DAV:   3    -0.337154586437E+03   -0.45601E-01   -0.78106E-01  4944   0.478E+00    0.983E+01
DAV:   4    -0.337130454294E+03    0.24132E-01   -0.18181E-01  5144   0.357E+00    0.860E+01
DAV:   5    -0.337130035425E+03    0.41887E-03   -0.35926E-02  4368   0.106E+00    0.709E+01
DAV:   6    -0.337123409518E+03    0.66259E-02   -0.93919E-03  3856   0.997E-01    0.576E+01
DAV:   7    -0.337121901562E+03    0.15080E-02   -0.24770E-03  2280   0.299E-01    0.458E+01
DAV:   8    -0.337120503259E+03    0.13983E-02   -0.12126E-03  1952   0.445E-01    0.359E+01
DAV:   9    -0.337120007993E+03    0.49527E-03   -0.13824E-03  1960   0.228E-01    0.291E+01
DAV:  10    -0.337119727331E+03    0.28066E-03   -0.69343E-04  1680   0.215E-01    0.223E+01
DAV:  11    -0.337119602327E+03    0.12500E-03   -0.54508E-04  1600   0.213E-01    0.172E+01
DAV:  12    -0.337119550503E+03    0.51823E-04   -0.47110E-04  1536   0.191E-01    0.134E+01
DAV:  13    -0.337119552516E+03   -0.20129E-05   -0.48636E-04  1568   0.186E-01    0.112E+01
DAV:  14    -0.337119571893E+03   -0.19376E-04   -0.37985E-04  1552   0.159E-01
   1 F= -.33711957E+03 E0= -.33711957E+03  d E =-.372616E-11
```

```
* Integrated atomic properties
# Integrable properties 1 to 4
# Id   cp   ncp   Name  Z   mult     Volume            Pop             Lap          electrons
  1    1    1      O    8   --   8.39956907E+01  9.22298211E+00 -4.41552228E+00  7.19630268E+00
  2    2    2      O    8   --   8.28998033E+01  9.23039173E+00 -4.49649015E+00  7.16420164E+00
  3    3    3      O    8   --   8.46421427E+01  9.40928615E+00  8.85668600E+00  7.44206830E+00
  4    4    4      O    8   --   8.13249511E+01  9.05539294E+00  3.93978193E-01  7.07282611E+00
  5    5    5      O    8   --   8.04702650E+01  9.43134085E+00 -1.24459445E+01  7.42555706E+00
  6    6    6      O    8   --   7.97056316E+01  9.16411850E+00 -2.07846745E+01  7.20608089E+00
  7    7    5      O    8   --   8.04702604E+01  9.43134073E+00 -1.24458501E+01  7.42555688E+00
  8    8    6      O    8   --   7.97056367E+01  9.16411873E+00 -2.07846606E+01  7.20608105E+00
  9    9    2      O    8   --   8.28998008E+01  9.23039140E+00 -4.49648094E+00  7.16420158E+00
  10   10   7      O    8   --   8.33393371E+01  9.13808837E+00 -7.91845486E-01  7.19998532E+00
  11   11   8      O    8   --   8.30010020E+01  9.21336132E+00 -3.53931182E+00  7.19998037E+00
  12   12   3      O    8   --   8.46421516E+01  9.40928651E+00  8.85668548E+00  7.44206842E+00
  13   13   9      O    8   --   7.86672450E+01  9.20230219E+00 -4.61273743E+00  7.20753928E+00
  14   14   10     O    8   --   7.97931769E+01  9.28410285E+00 -6.74459260E+00  7.17682192E+00
  15   15   9      O    8   --   7.86672403E+01  9.20230211E+00 -4.61275939E+00  7.20753911E+00
  16   16   10     O    8   --   7.97931862E+01  9.28410275E+00 -6.74459828E+00  7.17682164E+00
  17   17   7      O    8   --   8.33393338E+01  9.13808830E+00 -7.91822020E-01  7.19998501E+00
  18   18   1      O    8   --   8.39956904E+01  9.22298209E+00 -4.41546016E+00  7.19630265E+00
  19   19   4      O    8   --   8.13249448E+01  9.05539296E+00  3.93981442E-01  7.07282621E+00
  20   20   8      O    8   --   8.30010045E+01  9.21336143E+00 -3.53935457E+00  7.19998049E+00
  21   21   11     O    8   --   7.78970325E+01  9.07501262E+00  1.59041018E+00  7.09475830E+00
  22   22   12     O    8   --   7.88414986E+01  9.15339969E+00  1.71566546E+00  7.20450238E+00
  23   23   11     O    8   --   7.78970319E+01  9.07501261E+00  1.59040647E+00  7.09475809E+00
  24   24   12     O    8   --   7.88414986E+01  9.15339966E+00  1.71566878E+00  7.20450237E+00
  25   25   13     P    15  --   2.06917529E+01  1.43148162E+01 -1.27529969E+01  1.32387778E+00
  26   26   14     V    23  --   5.18050908E+01  2.04502479E+01 -2.42217582E+00  1.08303473E+01
  27   27   15     Cu   29  --   7.99509072E+01  2.74293357E+01 -6.18237812E+00  1.03134392E+01
  28   28   16     Cu   29  --   8.17318671E+01  2.74142971E+01  5.16626063E+00  1.03372718E+01
  29   29   17     Cu   29  --   7.93389804E+01  2.79880036E+01 -4.94131903E+00  1.03205905E+01
  30   30   18     Cu   29  --   8.18550188E+01  2.93144777E+01  1.87525468E+00  1.03371509E+01
  31   31   19     Cu   29  --   8.27502757E+01  2.91328842E+01  5.11418841E+00  1.02893567E+01
  32   32   20     Cu   29  --   8.12473261E+01  2.72581214E+01  2.77685095E+00  1.02934865E+01
  33   33   21     Cu   29  --   8.02631840E+01  2.79696272E+01 -1.08511683E+00  1.03298468E+01
  34   34   22     Cu   29  --   8.01673182E+01  3.09511031E+01 -4.31900377E+00  1.03260269E+01
  35   35   16     Cu   29  --   8.17318713E+01  2.74142971E+01  5.16625383E+00  1.03372718E+01
  36   36   15     Cu   29  --   7.99509159E+01  2.74293361E+01 -6.18243675E+00  1.03134394E+01
  37   37   23     Cu   29  --   8.38924153E+01  5.08715267E+01  4.63547495E+01  1.02951795E+01
  38   38   19     Cu   29  --   8.27502749E+01  2.91328844E+01  5.11420769E+00  1.02893568E+01
  39   39   18     Cu   29  --   8.18550084E+01  2.93144770E+01  1.87526161E+00  1.03371504E+01
  40   40   17     Cu   29  --   7.93389754E+01  2.79880037E+01 -4.94132674E+00  1.03205906E+01
  41   41   22     Cu   29  --   8.01673414E+01  3.09511034E+01 -4.31903096E+00  1.03260273E+01
  42   42   21     Cu   29  --   8.02631855E+01  2.79696271E+01 -1.08512415E+00  1.03298468E+01
  43   43   20     Cu   29  --   8.12473156E+01  2.72581211E+01  2.77687971E+00  1.02934863E+01
  44   44   23     Cu   29  --   8.38924331E+01  5.08715277E+01  4.63547614E+01  1.02951799E+01
  45   45   24     As   33  --   5.07512250E+01  4.82764567E+01  1.08539589E+01  1.22268566E+01
  46   46   25     As   33  --   5.04698138E+01  2.90064021E+01 -4.47729356E-01  1.22218197E+01
  47   47   26     As   33  --   5.05085871E+01  2.87114704E+01 -1.01142836E+00  1.22283903E+01
  48   48   27     Ta   73  --   7.58353671E+01  6.80788258E+01  6.81006236E+00  1.03027728E+01
------------------------------------------------------------------------------------------------
  Sum                            3.71161201E+03  9.86656532E+02  1.65325531E-11  4.18000011E+02
```

The error bar is the root of the sum of the squares of the two changes in each element's mean. It covers the settings and the choice between these two functionals, and not the choice of how to divide space.

| Element | First run (e) | Lighter settings (e) | HSE06 (e) | ± |
| --- | --- | --- | --- | --- |
| Ta | +2.640 | +2.633 | +2.697 | 0.065 |
| V | +2.094 | +2.079 | +2.170 | 0.092 |
| Cu | +0.692 | +0.692 | +0.684 | 0.008 |
| As | +2.711 | +2.704 | +2.774 | 0.070 |
| P | +3.704 | +3.686 | +3.676 | 0.021 |
| O | -1.210 | -1.207 | -1.216 | 0.009 |

Hirshfeld's rule divides space otherwise. It shares the density at each point among the atoms in proportion to their free, neutral densities, and usually gives smaller charges. Here it was applied to the smooth valence density of the first run.

```
* Integrated atomic properties
# Integrable properties 1 to 4
# Id   cp   ncp   Name  Z   mult     Volume            Pop             Lap          electrons
  1    1    1      O    8   --   5.52149992E+01  8.28404946E+00 -1.97506274E+00  6.31767265E+00
  2    2    2      O    8   --   5.36515823E+01  8.37979496E+00 -1.90412830E+00  6.31067729E+00
  3    3    3      O    8   --   5.33427750E+01  8.25986737E+00 -2.37703033E+00  6.26554557E+00
  4    4    4      O    8   --   5.36660383E+01  8.31027003E+00 -1.74626437E+00  6.31502402E+00
  5    5    5      O    8   --   5.04058069E+01  8.26580603E+00 -2.39612279E+00  6.25110994E+00
  6    6    6      O    8   --   5.16159565E+01  8.28871179E+00 -2.03817859E+00  6.30091309E+00
  7    7    5      O    8   --   5.04058069E+01  8.26580603E+00 -2.39612279E+00  6.25110994E+00
  8    8    6      O    8   --   5.16159565E+01  8.28871179E+00 -2.03817859E+00  6.30091309E+00
  9    9    2      O    8   --   5.36515823E+01  8.37979496E+00 -1.90412830E+00  6.31067729E+00
  10   10   7      O    8   --   5.41410906E+01  8.35557362E+00 -1.96667628E+00  6.30967805E+00
  11   11   8      O    8   --   5.36998346E+01  8.30857064E+00 -2.00220839E+00  6.30581634E+00
  12   12   3      O    8   --   5.33427750E+01  8.25986737E+00 -2.37703033E+00  6.26554557E+00
  13   13   9      O    8   --   5.08176894E+01  8.25557495E+00 -2.03232990E+00  6.29479971E+00
  14   14   10     O    8   --   5.07905704E+01  8.30970716E+00 -1.94448861E+00  6.29897274E+00
  15   15   9      O    8   --   5.08176894E+01  8.25557495E+00 -2.03232990E+00  6.29479971E+00
  16   16   10     O    8   --   5.07905704E+01  8.30970716E+00 -1.94448861E+00  6.29897274E+00
  17   17   7      O    8   --   5.41410906E+01  8.35557362E+00 -1.96667628E+00  6.30967805E+00
  18   18   1      O    8   --   5.52149992E+01  8.28404946E+00 -1.97506274E+00  6.31767265E+00
  19   19   4      O    8   --   5.36660383E+01  8.31027003E+00 -1.74626437E+00  6.31502402E+00
  20   20   8      O    8   --   5.36998346E+01  8.30857064E+00 -2.00220839E+00  6.30581634E+00
  21   21   11     O    8   --   5.09122936E+01  8.30417473E+00 -1.78429748E+00  6.30649743E+00
  22   22   12     O    8   --   5.09185409E+01  8.25415108E+00 -2.00168427E+00  6.29350019E+00
  23   23   11     O    8   --   5.09122936E+01  8.30417473E+00 -1.78429748E+00  6.30649743E+00
  24   24   12     O    8   --   5.09185409E+01  8.25415108E+00 -2.00168427E+00  6.29350019E+00
  25   25   13     P    15  --   9.02635000E+01  1.53034201E+01  6.13039462E+00  4.62666438E+00
  26   26   14     V    23  --   1.15717943E+02  2.63795839E+01  4.44866488E+00  1.26234603E+01
  27   27   15     Cu   29  --   9.71865609E+01  2.76804669E+01  1.06224917E+00  1.07770765E+01
  28   28   16     Cu   29  --   9.84911894E+01  2.75357226E+01  1.07452379E+00  1.08037738E+01
  29   29   17     Cu   29  --   9.64759527E+01  2.83612032E+01  1.06796362E+00  1.07827073E+01
  30   30   18     Cu   29  --   9.85145783E+01  2.75541173E+01  1.04424045E+00  1.07946223E+01
  31   31   19     Cu   29  --   1.00561853E+02  2.75861942E+01  1.13784681E+00  1.07745146E+01
  32   32   20     Cu   29  --   9.87673039E+01  2.87501049E+01  1.09132893E+00  1.07689074E+01
  33   33   21     Cu   29  --   9.62945402E+01  2.92032314E+01  9.97285302E-01  1.07720156E+01
  34   34   22     Cu   29  --   9.63096682E+01  2.76773297E+01  1.01377937E+00  1.07795846E+01
  35   35   16     Cu   29  --   9.84911894E+01  2.75357226E+01  1.07452379E+00  1.08037738E+01
  36   36   15     Cu   29  --   9.71865609E+01  2.76804669E+01  1.06224917E+00  1.07770765E+01
  37   37   23     Cu   29  --   1.01522617E+02  2.75805158E+01  1.13847555E+00  1.07784796E+01
  38   38   19     Cu   29  --   1.00561853E+02  2.75861942E+01  1.13784681E+00  1.07745146E+01
  39   39   18     Cu   29  --   9.85145783E+01  2.75541173E+01  1.04424045E+00  1.07946223E+01
  40   40   17     Cu   29  --   9.64759527E+01  2.83612032E+01  1.06796362E+00  1.07827073E+01
  41   41   22     Cu   29  --   9.63096682E+01  2.76773297E+01  1.01377937E+00  1.07795846E+01
  42   42   21     Cu   29  --   9.62945402E+01  2.92032314E+01  9.97285302E-01  1.07720156E+01
  43   43   20     Cu   29  --   9.87673039E+01  2.87501049E+01  1.09132893E+00  1.07689074E+01
  44   44   23     Cu   29  --   1.01522617E+02  2.75805158E+01  1.13847555E+00  1.07784796E+01
  45   45   24     As   33  --   1.09806131E+02  3.13685957E+01  4.51455281E+00  1.43469986E+01
  46   46   25     As   33  --   1.09677238E+02  3.16332560E+01  4.48923719E+00  1.43467331E+01
  47   47   26     As   33  --   1.09476972E+02  3.87560298E+01  4.34675871E+00  1.43477265E+01
  48   48   27     Ta   73  --   1.50067341E+02  8.79520556E+01  5.15194990E+00  1.25046469E+01
------------------------------------------------------------------------------------------------
  Sum                            3.71161201E+03  9.34403217E+02 -6.60973498E-11  4.18000007E+02
```

critic2 took 17.5 s, reading the grids included, with 16 threads (Intel(R) Xeon(R) Processor).

| Element | Valence | Mean N | Hirshfeld charge (e) | Bader charge (e) |
| --- | --- | --- | --- | --- |
| Ta | 13 | 12.505 | +0.495 | +2.640 |
| V | 13 | 12.623 | +0.377 | +2.094 |
| Cu | 11 | 10.781 | +0.219 | +0.692 |
| As | 15 | 14.347 | +0.653 | +2.711 |
| P | 5 | 4.627 | +0.373 | +3.704 |
| O | 6 | 6.298 | -0.298 | -1.210 |

The nominal charges are oxidation states that were assumed with the composition, and not calculated, so they need not be this structure's. Against them the mean Bader charges are Ta +2.64 for +5 (53%), V +2.09 for +5 (42%), Cu +0.69 for +1 (69%), As +2.71 for +5 (54%), P +3.70 for +5 (74%) and O -1.21 for -2 (60%).

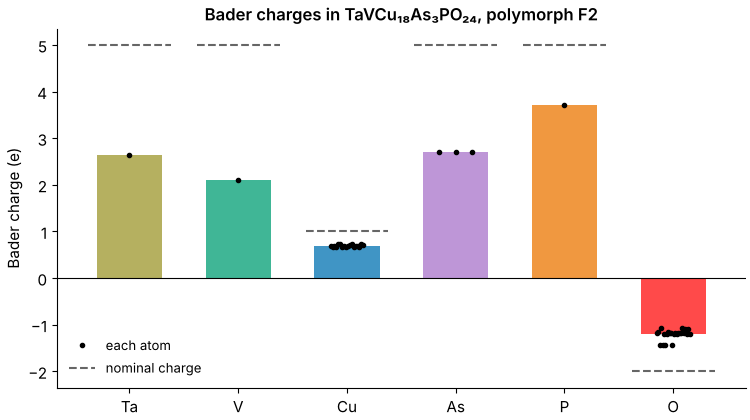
The Bader charge of each atom (dots) and each element's mean (bars), with the assumed nominal charges (dashed).

Neighbours are pairs with no third atom in the sphere that they span, and within 1.2 times either atom's nearest distance, with each distance scaled by the two covalent radii. A contact with under a fifth of the density of the densest one between the same elements is left out, as is one whose line dips twice. Along each pair's straight line the density of all electrons was interpolated, and its least value found. That lies close to the bond critical point of an unbent bond. It is low where closed shells touch, and higher where electrons are shared. Its place divides the distance into two radii.

| Pair | Distance (Å) | In the cell | Least density (e/Å³) | First radius (Å) | Second radius (Å) |
| --- | --- | --- | --- | --- | --- |
| P–O3 | 1.540 | 2 | 1.514 | 0.62 | 0.92 |
| P–O5 | 1.561 | 2 | 1.434 | 0.62 | 0.94 |
| As1–O1 | 1.698 | 2 | 1.359 | 0.82 | 0.88 |
| As2–O8 | 1.702 | 2 | 1.348 | 0.82 | 0.89 |
| As3–O7 | 1.702 | 2 | 1.347 | 0.82 | 0.89 |
| As2–O9 | 1.711 | 2 | 1.317 | 0.82 | 0.89 |
| As3–O12 | 1.716 | 2 | 1.298 | 0.82 | 0.89 |
| As1–O6 | 1.725 | 2 | 1.274 | 0.83 | 0.90 |
| V–O4 | 1.743 | 2 | 1.257 | 0.89 | 0.85 |
| V–O11 | 1.768 | 2 | 1.154 | 0.90 | 0.87 |
| Ta–O2 | 1.865 | 2 | 1.228 | 0.99 | 0.88 |
| Ta–O10 | 1.888 | 2 | 1.137 | 1.00 | 0.89 |
| Cu1–O4 | 1.879 | 2 | 0.730 | 0.92 | 0.96 |
| Cu3–O2 | 1.890 | 2 | 0.707 | 0.93 | 0.96 |
| Cu4–O8 | 1.895 | 2 | 0.691 | 0.93 | 0.97 |
| Cu2–O7 | 1.911 | 2 | 0.667 | 0.94 | 0.97 |
| Cu5–O11 | 1.917 | 2 | 0.660 | 0.94 | 0.98 |
| Cu8–O1 | 1.921 | 2 | 0.649 | 0.94 | 0.98 |
| Cu8–O11 | 1.921 | 2 | 0.661 | 0.94 | 0.98 |
| Cu9–O10 | 1.921 | 2 | 0.646 | 0.94 | 0.98 |
| Cu7–O3 | 1.936 | 2 | 0.621 | 0.95 | 0.99 |
| Cu4–O12 | 1.940 | 2 | 0.621 | 0.95 | 0.99 |
| Cu7–O10 | 1.946 | 2 | 0.622 | 0.95 | 0.99 |
| Cu2–O9 | 1.956 | 2 | 0.596 | 0.96 | 1.00 |
| Cu9–O5 | 1.962 | 2 | 0.569 | 0.96 | 1.00 |
| Cu5–O6 | 1.975 | 2 | 0.557 | 0.97 | 1.01 |
| Cu1–O6 | 1.982 | 2 | 0.558 | 0.97 | 1.01 |
| Cu3–O5 | 1.992 | 2 | 0.539 | 0.98 | 1.02 |
| Cu6–O9 | 1.994 | 2 | 0.536 | 0.98 | 1.02 |
| Cu6–O12 | 1.997 | 2 | 0.531 | 0.98 | 1.02 |
| Cu6–O4 | 2.200 | 2 | 0.351 | 1.08 | 1.12 |
| Cu2–O2 | 2.273 | 2 | 0.292 | 1.11 | 1.16 |
| Cu7–O11 | 2.280 | 2 | 0.288 | 1.12 | 1.16 |
| Cu6–O2 | 2.295 | 2 | 0.285 | 1.12 | 1.17 |
| Cu2–Cu4 | 2.572 | 2 | 0.269 | 1.29 | 1.29 |
| Cu1–Cu8 | 2.580 | 2 | 0.262 | 1.29 | 1.29 |
| Cu3–Cu7 | 2.591 | 2 | 0.259 | 1.30 | 1.30 |
| Cu1–Cu9 | 2.692 | 2 | 0.202 | 1.37 | 1.32 |
| Cu3–Cu5 | 2.745 | 2 | 0.183 | 1.40 | 1.35 |
| Cu6–Cu8 | 2.784 | 2 | 0.171 | 1.36 | 1.42 |
| Cu4–Cu5 | 2.804 | 2 | 0.164 | 1.43 | 1.37 |
| Cu6–Cu7 | 2.818 | 2 | 0.166 | 1.38 | 1.44 |
| Cu2–Cu9 | 2.948 | 2 | 0.130 | 1.50 | 1.44 |
| Cu5–Cu7 | 2.962 | 2 | 0.131 | 1.48 | 1.48 |
| Cu3–Cu6 | 3.041 | 2 | 0.115 | 1.52 | 1.52 |
| Cu2–Cu5 | 3.061 | 2 | 0.110 | 1.53 | 1.53 |
| Cu4–Cu9 | 3.073 | 2 | 0.102 | 1.54 | 1.54 |

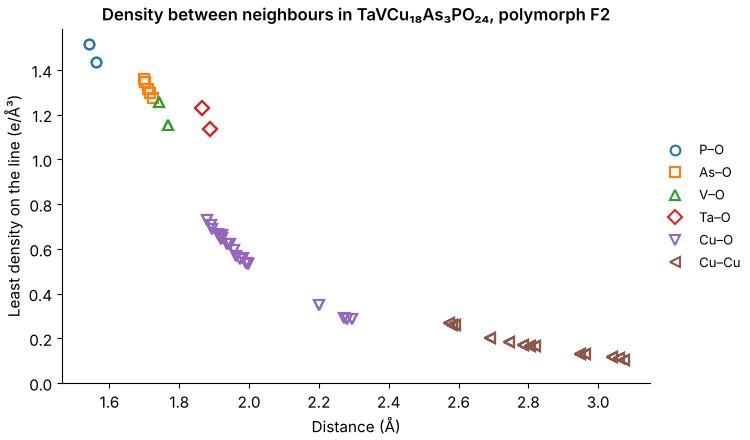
The least electron density on the straight line between each pair of neighbours, against their distance.

This is the density in e/Å³ along the densest contact of each pair of elements, against the share of the way from the first atom to the second.

| Share | P–O, 1.54 Å | As–O, 1.70 Å | V–O, 1.74 Å | Ta–O, 1.87 Å | Cu–O, 1.88 Å | Cu–Cu, 2.57 Å |
| --- | --- | --- | --- | --- | --- | --- |
| 0.15 | 43 | 72.5 | 19.7 | 120 | 40.8 | 20.3 |
| 0.20 | 16.7 | 33.6 | 12.2 | 36.3 | 21.9 | 7.11 |
| 0.25 | 6.32 | 13.6 | 8.77 | 14.3 | 9.97 | 2.6 |
| 0.30 | 2.77 | 5.6 | 5.54 | 7.39 | 4.43 | 1.12 |
| 0.35 | 1.72 | 2.69 | 3.32 | 4.18 | 2.09 | 0.593 |
| 0.40 | 1.51 | 1.69 | 2.06 | 2.48 | 1.15 | 0.377 |
| 0.45 | 1.59 | 1.39 | 1.46 | 1.62 | 0.801 | 0.291 |
| 0.50 | 1.8 | 1.38 | 1.26 | 1.28 | 0.732 | 0.269 |
| 0.55 | 2.12 | 1.54 | 1.34 | 1.25 | 0.835 | 0.291 |
| 0.60 | 2.55 | 1.85 | 1.66 | 1.47 | 1.11 | 0.376 |
| 0.65 | 3.14 | 2.32 | 2.2 | 1.94 | 1.58 | 0.591 |
| 0.70 | 3.92 | 3.02 | 3.04 | 2.68 | 2.32 | 1.12 |
| 0.75 | 4.9 | 3.98 | 4.21 | 3.79 | 3.42 | 2.59 |
| 0.80 | 6.07 | 5.16 | 5.67 | 5.27 | 4.91 | 7.09 |
| 0.85 | 8.59 | 6.99 | 7.66 | 7.15 | 6.79 | 20.3 |

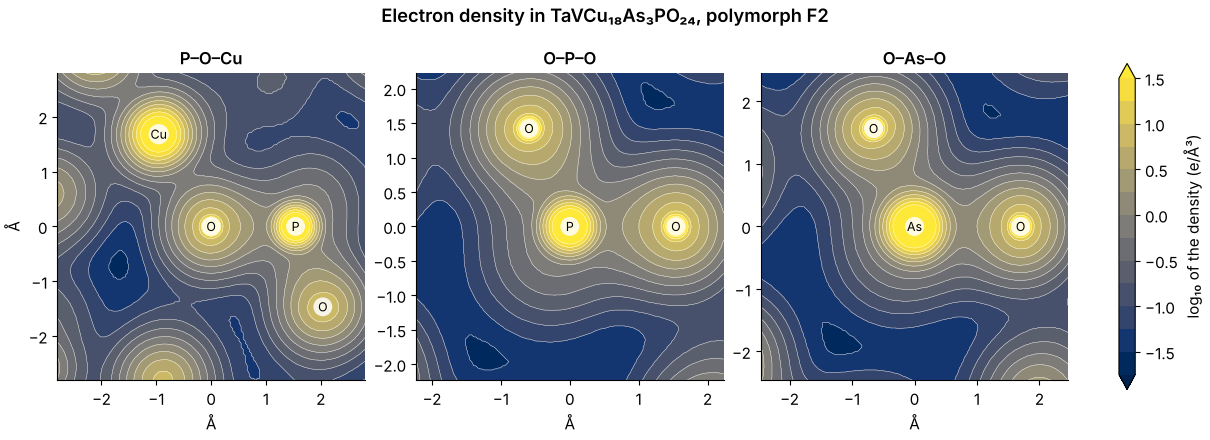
The density of all electrons in planes through P–O–Cu, O–P–O and O–As–O, with contours a quarter of a decade apart. Atoms within 0.35 Å of a plane are labelled.

The electron localisation function, ELF, is near 1 where electrons pair, 0.5 in a uniform gas, and near 0 between closed shells. It was found from the smooth valence orbitals on a grid of 50×50×60 points, so it is only qualitative near a nucleus, and means nothing inside the cores. These are its values along the same lines.

| Share | P–O | As–O | V–O | Ta–O | Cu–O | Cu–Cu |
| --- | --- | --- | --- | --- | --- | --- |
| 0.25 | 0.34 | 0.46 | 0.73 | 0.82 | 0.03 | 0.22 |
| 0.30 | 0.54 | 0.55 | 0.69 | 0.79 | 0.07 | 0.26 |
| 0.35 | 0.71 | 0.65 | 0.57 | 0.69 | 0.11 | 0.25 |
| 0.40 | 0.80 | 0.71 | 0.40 | 0.50 | 0.13 | 0.23 |
| 0.45 | 0.84 | 0.74 | 0.27 | 0.33 | 0.14 | 0.25 |
| 0.50 | 0.85 | 0.75 | 0.30 | 0.29 | 0.23 | 0.25 |
| 0.55 | 0.86 | 0.77 | 0.47 | 0.41 | 0.46 | 0.25 |
| 0.60 | 0.85 | 0.79 | 0.67 | 0.63 | 0.70 | 0.23 |
| 0.65 | 0.82 | 0.79 | 0.79 | 0.77 | 0.81 | 0.24 |
| 0.70 | 0.77 | 0.76 | 0.83 | 0.82 | 0.83 | 0.26 |
| 0.75 | 0.68 | 0.69 | 0.79 | 0.81 | 0.81 | 0.22 |

| Pair | Mean ELF where the density is least |
| --- | --- |
| P–O | 0.80 |
| As–O | 0.74 |
| V–O | 0.31 |
| Ta–O | 0.33 |
| Cu–O | 0.15 |
| Cu–Cu | 0.17 |

Its maxima above 0.6 that lie over 0.45 Å from every nucleus mark bonding pairs, lone pairs, or the closed outer shell of an anion or a cation. One this close to a heavy atom can lie inside its core. In a void with almost no density the function is unreliable. Those over 0.5 Å beyond the nearest atom's covalent radius aren't listed. This is the highest beside each site.

| Nearest site | ELF | Fractional position | Distance (Å) | Next nearest | Its distance (Å) |
| --- | --- | --- | --- | --- | --- |
| O12 | 0.88 | 0.220 0.060 0.650 | 0.59 | Cu3 | 1.78 |
| O6 | 0.88 | 0.560 0.720 0.667 | 0.57 | Cu2 | 1.85 |
| O7 | 0.88 | 0.400 0.960 0.467 | 0.58 | Cu8 | 1.82 |
| O9 | 0.88 | 0.780 0.940 0.850 | 0.61 | Cu1 | 1.78 |
| O1 | 0.88 | 0.380 0.260 0.533 | 0.55 | Cu3 | 1.81 |
| O8 | 0.88 | 0.620 0.160 0.067 | 0.59 | Cu9 | 1.73 |
| O5 | 0.88 | 0.700 0.540 0.133 | 0.59 | P | 1.76 |
| O3 | 0.87 | 0.280 0.380 0.033 | 0.60 | Cu1 | 1.79 |
| Ta | 0.87 | 0.780 0.140 0.500 | 0.49 | O10 | 1.74 |
| O2 | 0.86 | 0.740 0.880 0.550 | 0.55 | Cu3 | 1.98 |
| O4 | 0.86 | 0.920 0.720 0.050 | 0.56 | Cu4 | 1.78 |
| O11 | 0.85 | 0.400 0.880 0.167 | 0.59 | Cu7 | 1.70 |
| O10 | 0.85 | 0.600 0.120 0.333 | 0.58 | Cu8 | 1.78 |
| V | 0.82 | 0.220 0.860 0.000 | 0.49 | O11 | 1.62 |

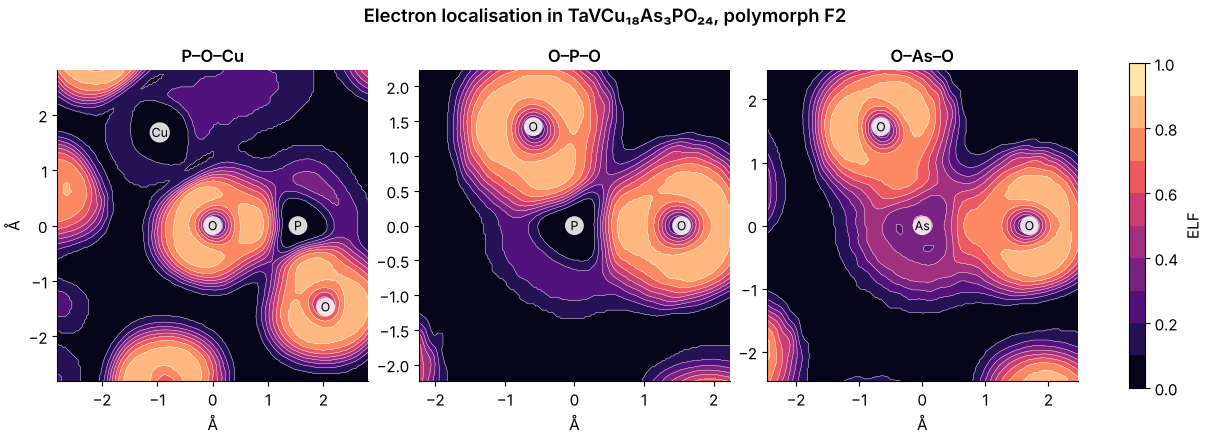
The electron localisation function of the valence electrons in planes through P–O–Cu, O–P–O and O–As–O. Atoms within 0.35 Å of a plane are labelled, and values inside their cores mean nothing. Any specks or ragged edges where the density is low are numerical noise.

VASP averages an electron's electrostatic energy in the smooth density over a small sphere round each nucleus. Between atoms of one element, a lower energy tends to bind the core electrons more tightly. It isn't a core level, which also feels exchange and correlation, and the true shape of the atom's own shells inside its sphere. So calculated core levels can split by more or less. These are VASP's values in eV, with the atoms in order of atomic number.

```
 average (electrostatic) potential at core
       1-120.5414       2-120.2941       3-120.5008       4-120.4307       5-120.9838
       6-120.9986       7-120.9838       8-120.9986       9-120.2941      10-120.7190
      11-120.7526      12-120.5008      13-121.0287      14-120.5784      15-121.0287
      16-120.5784      17-120.7190      18-120.5414      19-120.4307      20-120.7526
      21-120.6120      22-121.0715      23-120.6120      24-121.0715      25-135.9374
      26-103.3869      27 -59.2663      28 -59.1041      29 -59.2663      30 -59.1899
      31 -59.0088      32 -58.9559      33 -59.2926      34 -59.2708      35 -59.1041
      36 -59.2663      37 -58.9917      38 -59.0088      39 -59.1899      40 -59.2663
      41 -59.2708      42 -59.2926      43 -58.9559      44 -58.9917      45 -39.5663
      46 -39.6190      47 -39.6333      48 -96.5947
```

| Site | Energy at the core (eV) | Below the element's mean (eV) | Madelung potential of the Bader charges (V) | Of the nominal charges (V) |
| --- | --- | --- | --- | --- |
| Ta | -96.595 | 0.00 | -25.46 | -47.29 |
| V | -103.387 | 0.00 | -23.83 | -50.67 |
| Cu1 | -59.266 | +0.12 | -8.95 | -13.74 |
| Cu2 | -59.104 | -0.05 | -8.63 | -13.65 |
| Cu3 | -59.266 | +0.12 | -8.64 | -13.82 |
| Cu4 | -59.190 | +0.04 | -8.74 | -13.57 |
| Cu5 | -59.009 | -0.14 | -9.24 | -14.21 |
| Cu6 | -58.956 | -0.19 | -9.31 | -13.95 |
| Cu7 | -59.293 | +0.14 | -8.78 | -13.65 |
| Cu8 | -59.271 | +0.12 | -8.91 | -13.64 |
| Cu9 | -58.992 | -0.16 | -9.44 | -14.33 |
| As1 | -39.566 | -0.04 | -29.60 | -53.27 |
| As2 | -39.619 | +0.01 | -29.54 | -52.60 |
| As3 | -39.633 | +0.03 | -29.32 | -52.57 |
| P | -135.937 | 0.00 | -42.47 | -59.30 |
| O1 | -120.541 | -0.17 | +14.78 | +25.45 |
| O2 | -120.294 | -0.42 | +14.21 | +24.60 |
| O3 | -120.501 | -0.21 | +20.87 | +27.50 |
| O4 | -120.431 | -0.28 | +12.74 | +26.19 |
| O5 | -120.984 | +0.27 | +21.05 | +27.71 |
| O6 | -120.999 | +0.29 | +15.37 | +25.90 |
| O7 | -120.719 | +0.01 | +15.28 | +26.27 |
| O8 | -120.753 | +0.04 | +15.08 | +26.27 |
| O9 | -121.029 | +0.32 | +15.44 | +26.53 |
| O10 | -120.578 | -0.13 | +14.45 | +24.83 |
| O11 | -120.612 | -0.10 | +13.05 | +26.17 |
| O12 | -121.072 | +0.36 | +15.49 | +26.46 |

The Madelung potentials are Ewald sums over point charges at the other nuclei. A higher one binds electrons more tightly, but it leaves out the atom's own charge and the shapes of its neighbours, so it need not follow small shifts. Their energy, E = ½ Σ qV, is -11.32 eV per atom with the Bader charges and -32.12 with the nominal ones.

## Thermal expansion and heat capacity of polymorph F2

The phonons here are calculated in the learned interatomic potential that was used for the structure search.

A harmonic crystal doesn't expand. A real one does because its frequencies change with strain, so that straining it can lower the phonons' free energy at the cost of some elastic energy. Two routes are taken. The first expands to first order about the static structure, which gives every direction. The second finds the least of the free energy over several volumes, which also gives the bulk modulus against temperature, but it keeps the static shape of the cell at each volume. Neither includes the change of frequency that the phonons' own amplitudes bring.

Polymorph F2 is an ensemble of orderings. The values are for ordering F2-12 (C2, 48 atoms) and ordering F2-3 (C2, 48 atoms), which stand for 91% and 7% of its weight at 300 K, each for itself and for any uncalculated orderings that are assigned to it. Its values are their averages with those weights, scaled to add up to one, at every temperature, and a spread is their weighted standard deviation. Each is a periodic ordering, so disorder within a crystal isn't included.

### Ordering F2-12

The ordering (C2, 48 atoms) was taken from DFT and relaxed again in the learned potential, since phonons need a structure at rest in the forces that are used. Its volume went from 11.458 to 11.885 Å³ per atom, a change of 3.7%, and the furthest that an atom moved within the cell was 0.151 Å. The conventional cell is then a = 9.859, b = 13.469 and c = 9.752 Å, with α = 90.0°, β = 118.2° and γ = 90.0°.

The force constants come from moving each of the 48 atoms of the primitive cell by ±0.02 Å along three axes, in a supercell of 3408 atoms whose shortest repeat is 35.8 Å. On a mesh of 8×8×6 wave vectors, which avoids Γ, the frequencies reach 31.98 THz and average 9.87 THz. The lowest is 0.25 THz, so none is imaginary.

The mesh's modes are spread as follows, per atom of the crystal. Each mode is divided among the elements by their shares of its kinetic energy.

| Frequency (THz) | All | O | P | V | Cu | As | Ta |
| --- | --- | --- | --- | --- | --- | --- | --- |
| 0.00 to 1.07 | 0.0183 | 0.0034 | 0.0002 | 0.0004 | 0.0104 | 0.0019 | 0.0019 |
| 1.07 to 2.13 | 0.2185 | 0.0280 | 0.0015 | 0.0030 | 0.1547 | 0.0136 | 0.0178 |
| 2.13 to 3.20 | 0.4819 | 0.0419 | 0.0021 | 0.0037 | 0.4008 | 0.0187 | 0.0146 |
| 3.20 to 4.26 | 0.3828 | 0.0630 | 0.0026 | 0.0061 | 0.2802 | 0.0204 | 0.0104 |
| 4.26 to 5.33 | 0.2127 | 0.0956 | 0.0032 | 0.0058 | 0.0874 | 0.0151 | 0.0055 |
| 5.33 to 6.40 | 0.1048 | 0.0540 | 0.0014 | 0.0064 | 0.0272 | 0.0137 | 0.0023 |
| 6.40 to 7.46 | 0.1467 | 0.0830 | 0.0024 | 0.0044 | 0.0362 | 0.0198 | 0.0009 |
| 7.46 to 8.53 | 0.1660 | 0.1175 | 0.0024 | 0.0035 | 0.0297 | 0.0120 | 0.0009 |
| 8.53 to 9.60 | 0.0992 | 0.0636 | 0.0019 | 0.0049 | 0.0218 | 0.0061 | 0.0009 |
| 9.60 to 10.66 | 0.1204 | 0.0847 | 0.0022 | 0.0022 | 0.0165 | 0.0145 | 0.0003 |
| 10.66 to 11.73 | 0.0278 | 0.0207 | 0.0017 | 0.0002 | 0.0032 | 0.0020 | 0.0000 |
| 11.73 to 12.79 | 0.0414 | 0.0372 | 0.0001 | 0.0006 | 0.0025 | 0.0008 | 0.0002 |
| 12.79 to 13.86 | 0.1139 | 0.0973 | 0.0011 | 0.0009 | 0.0095 | 0.0047 | 0.0004 |
| 13.86 to 14.93 | 0.1602 | 0.1301 | 0.0015 | 0.0018 | 0.0213 | 0.0049 | 0.0006 |
| 14.93 to 15.99 | 0.1424 | 0.1165 | 0.0017 | 0.0005 | 0.0187 | 0.0048 | 0.0001 |
| 15.99 to 17.06 | 0.0004 | 0.0003 | 0.0000 | 0.0000 | 0.0001 | 0.0000 | 0.0000 |
| 17.06 to 18.13 | 0.0615 | 0.0480 | 0.0108 | 0.0001 | 0.0026 | 0.0000 | 0.0000 |
| 18.13 to 19.19 | 0.0010 | 0.0007 | 0.0002 | 0.0000 | 0.0000 | 0.0000 | 0.0000 |
| 21.32 to 22.39 | 0.0833 | 0.0754 | 0.0000 | 0.0019 | 0.0006 | 0.0002 | 0.0052 |
| 22.39 to 23.46 | 0.0439 | 0.0336 | 0.0000 | 0.0091 | 0.0002 | 0.0008 | 0.0002 |
| 23.46 to 24.52 | 0.1128 | 0.0955 | 0.0000 | 0.0058 | 0.0004 | 0.0109 | 0.0001 |
| 24.52 to 25.59 | 0.1699 | 0.1468 | 0.0000 | 0.0012 | 0.0007 | 0.0211 | 0.0001 |
| 25.59 to 26.66 | 0.0066 | 0.0053 | 0.0000 | 0.0001 | 0.0000 | 0.0012 | 0.0000 |
| 27.72 to 28.79 | 0.0208 | 0.0199 | 0.0008 | 0.0000 | 0.0001 | 0.0000 | 0.0000 |
| 28.79 to 29.85 | 0.0205 | 0.0124 | 0.0081 | 0.0000 | 0.0000 | 0.0000 | 0.0000 |
| 29.85 to 30.92 | 0.0212 | 0.0134 | 0.0077 | 0.0000 | 0.0000 | 0.0000 | 0.0000 |
| 30.92 to 31.99 | 0.0208 | 0.0121 | 0.0087 | 0.0000 | 0.0000 | 0.0000 | 0.0000 |

#### Heat capacity and entropy

With x = hν/kT, a mode adds k·x²eˣ/(eˣ − 1)² to the heat capacity, k[x/(eˣ − 1) − ln(1 − e⁻ˣ)] to the entropy, and hν/2 + kT ln(1 − e⁻ˣ) to the free energy. These are averaged over the mesh, and given per atom. The mean square frequency is 162.40 THz², which corresponds to a Debye temperature of (h/k)·√(5⟨ν²⟩/3) = 790 K.

| T (K) | Free energy (meV) | Energy (meV) | Entropy (k) | Cv (k) | Cv (J/(g K)) |
| --- | --- | --- | --- | --- | --- |
| 0 | 61.22 | 61.22 | 0.0000 | 0.0000 | 0.0000 |
| 30 | 61.14 | 61.45 | 0.1209 | 0.3118 | 0.0617 |
| 40 | 60.98 | 61.81 | 0.2390 | 0.5171 | 0.1024 |
| 50 | 60.72 | 62.33 | 0.3748 | 0.7025 | 0.1391 |
| 75 | 59.53 | 64.26 | 0.7327 | 1.0663 | 0.2111 |
| 100 | 57.57 | 66.86 | 1.0777 | 1.3330 | 0.2640 |
| 125 | 54.90 | 69.96 | 1.3985 | 1.5430 | 0.3055 |
| 150 | 51.56 | 73.48 | 1.6956 | 1.7164 | 0.3399 |
| 200 | 43.08 | 81.50 | 2.2288 | 1.9900 | 0.3941 |
| 250 | 32.45 | 90.53 | 2.6960 | 2.1958 | 0.4348 |
| 300 | 19.93 | 100.35 | 3.1108 | 2.3526 | 0.4659 |
| 350 | 5.71 | 110.75 | 3.4829 | 2.4727 | 0.4896 |
| 400 | −10.04 | 121.62 | 3.8194 | 2.5653 | 0.5080 |
| 450 | −27.16 | 132.83 | 4.1259 | 2.6372 | 0.5222 |
| 500 | −45.55 | 144.32 | 4.4068 | 2.6938 | 0.5334 |
| 600 | −85.73 | 167.91 | 4.9056 | 2.7750 | 0.5495 |
| 700 | −129.91 | 192.07 | 5.3377 | 2.8286 | 0.5601 |
| 800 | −177.58 | 216.61 | 5.7180 | 2.8656 | 0.5674 |
| 900 | −228.34 | 241.42 | 6.0571 | 2.8920 | 0.5727 |
| 1000 | −281.87 | 266.43 | 6.3628 | 2.9114 | 0.5765 |

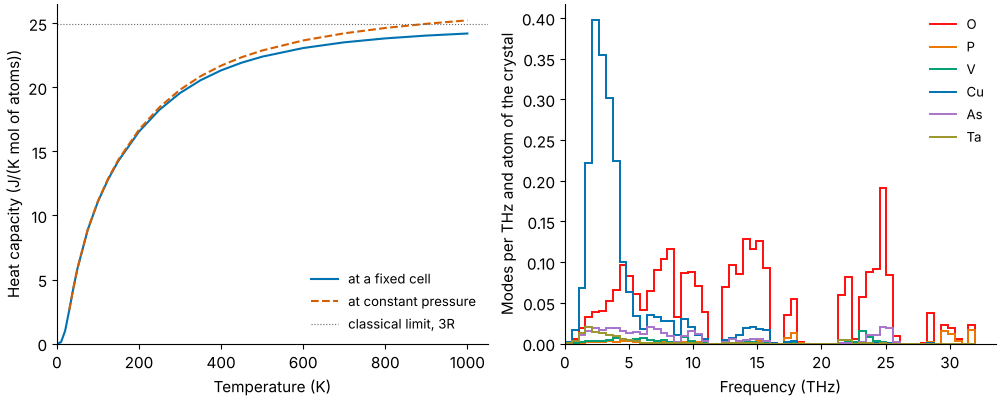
The lattice's heat capacity in ordering F2-12 (left), and the density of the phonons from which it comes, divided among the elements by their shares of each mode's kinetic energy (right).

#### Stiffness

The cell was strained by ±0.6% in each of the six Voigt directions, with shears as engineering strains, and its atoms were relaxed each time. x, y and z are the Cartesian axes in which the conventional cell's unit vectors are a = (1.000, 0.000, −0.011), b = (0.000, 1.000, 0.000), c = (−0.463, 0.000, 0.886). Stresses are in GPa, and positive in tension.

| Strain | xx | yy | zz | yz | xz | xy | Energy (meV/atom) | Largest shift (Å) |
| --- | --- | --- | --- | --- | --- | --- | --- | --- |
| +xx | 0.406 | 0.390 | 0.402 | 0.000 | 0.046 | 0.000 | 0.092 | 0.010 |
| −xx | −0.423 | −0.407 | −0.418 | 0.000 | −0.047 | 0.000 | 0.095 | 0.010 |
| +yy | 0.390 | 0.707 | 0.543 | 0.000 | 0.045 | 0.000 | 0.159 | 0.009 |
| −yy | −0.408 | −0.724 | −0.567 | 0.000 | −0.042 | 0.000 | 0.162 | 0.008 |
| +zz | 0.398 | 0.543 | 1.042 | 0.000 | 0.069 | 0.000 | 0.234 | 0.014 |
| −zz | −0.423 | −0.567 | −1.081 | 0.000 | −0.060 | 0.000 | 0.241 | 0.013 |
| +yz | −0.002 | −0.003 | −0.003 | 0.144 | 0.000 | 0.042 | 0.033 | 0.011 |
| −yz | −0.002 | −0.003 | −0.003 | −0.144 | 0.000 | −0.042 | 0.033 | 0.011 |
| +xz | 0.045 | 0.042 | 0.062 | 0.000 | 0.156 | 0.000 | 0.036 | 0.007 |
| −xz | −0.047 | −0.045 | −0.068 | 0.000 | −0.152 | 0.000 | 0.035 | 0.007 |
| +xy | −0.003 | −0.003 | −0.003 | 0.042 | 0.001 | 0.200 | 0.046 | 0.008 |
| −xy | −0.003 | −0.003 | −0.003 | −0.042 | 0.001 | −0.200 | 0.046 | 0.008 |

Each column of the stiffness is the difference between two such stresses over 0.012. So C₁₁ = (0.406 − (−0.423))/0.012 = 69.1 GPa. Making the matrix symmetric and giving it the relaxed structure's symmetry changes no entry by more than 0.1 GPa.

| C (GPa) | xx | yy | zz | yz | xz | xy |
| --- | --- | --- | --- | --- | --- | --- |
| xx | 69.1 | 66.5 | 68.4 | 0.0 | 7.7 | 0.0 |
| yy | 66.5 | 119.2 | 92.5 | 0.0 | 7.2 | 0.0 |
| zz | 68.4 | 92.5 | 176.9 | 0.0 | 10.8 | 0.0 |
| yz | 0.0 | 0.0 | 0.0 | 24.0 | 0.0 | 6.9 |
| xz | 7.7 | 7.2 | 10.8 | 0.0 | 25.6 | 0.0 |
| xy | 0.0 | 0.0 | 0.0 | 6.9 | 0.0 | 33.4 |

Its least eigenvalue is 20.3 GPa, so it resists every strain. Its inverse is the compliance S, and one over the sum of S's upper left nine entries is the static bulk modulus under even pressure, 66.6 GPa.

#### Grüneisen parameters

The force constants were calculated again in each of the twelve strained cells. A mode with eigenvector e and angular frequency ω then has γᵢ = −⟨e|∂D/∂εᵢ|e⟩/(2ω²) = −∂ln ω/∂εᵢ, where D is the dynamical matrix, and its volume parameter is the mean of γ along x, y and z. The optical modes at Γ are these. Each tensor is given the relaxed structure's symmetry, since a supercell can have less. Modes within 0.005 THz share their mean. No separate long-range electric term is added to the phonons, so the splitting of longitudinal from transverse optical modes is missing at Γ and rough near it.

| Mode | THz | Mostly | γ xx | γ yy | γ zz | γ volume |
| --- | --- | --- | --- | --- | --- | --- |
| 4 | 1.37 | Cu 42% | 1.85 | 5.01 | −0.83 | 2.01 |
| 5 | 1.52 | Cu 80% | 3.21 | 1.63 | 2.44 | 2.43 |
| 6 | 1.71 | Cu 69% | 2.12 | 1.26 | 1.35 | 1.58 |
| 7 | 1.72 | Cu 79% | 2.15 | 1.82 | 2.36 | 2.11 |
| 8 | 1.83 | Cu 80% | 2.08 | 1.79 | 3.14 | 2.34 |
| 9 | 1.87 | Cu 79% | 1.41 | 0.44 | 0.52 | 0.79 |
| 10 | 1.93 | Cu 62% | 1.50 | 1.72 | 1.04 | 1.42 |
| 11 | 2.02 | Cu 68% | 2.30 | 3.10 | 2.77 | 2.72 |
| 12 | 2.13 | Cu 84% | 2.28 | 3.26 | 3.64 | 3.06 |
| 13 | 2.16 | Cu 83% | 0.90 | 1.63 | 1.15 | 1.23 |
| 14 | 2.16 | Cu 85% | 0.90 | 1.63 | 1.15 | 1.23 |
| 15 | 2.21 | Cu 95% | 1.31 | 2.29 | 0.79 | 1.46 |
| 16 | 2.24 | Cu 85% | 1.63 | 0.98 | 1.13 | 1.25 |
| 17 | 2.34 | Cu 76% | 1.32 | 1.62 | 0.65 | 1.20 |
| 18 | 2.34 | Cu 86% | 1.32 | 1.62 | 0.65 | 1.20 |
| 19 | 2.40 | Cu 92% | 0.91 | 1.32 | 0.31 | 0.85 |
| 20 | 2.44 | Cu 86% | 1.70 | 2.77 | 1.65 | 2.04 |
| 21 | 2.59 | Cu 81% | 0.92 | 1.69 | 0.15 | 0.92 |
| 22 | 2.60 | Cu 89% | 1.06 | 2.70 | 1.46 | 1.74 |
| 23 | 2.69 | Cu 93% | 1.51 | 2.00 | 0.21 | 1.24 |
| 24 | 2.72 | Cu 76% | 0.59 | 1.26 | 0.34 | 0.73 |
| 25 | 2.76 | Cu 69% | 0.63 | 1.37 | 0.75 | 0.92 |
| 26 | 2.78 | Cu 90% | 1.43 | 1.06 | 0.00 | 0.83 |
| 27 | 2.85 | Cu 85% | 1.25 | 1.87 | 0.61 | 1.24 |
| 28 | 2.92 | Cu 89% | 0.61 | 2.24 | 1.63 | 1.49 |
| 29 | 2.99 | Cu 78% | 1.59 | 1.78 | 0.80 | 1.39 |
| 30 | 3.04 | Cu 75% | 1.54 | 1.53 | 0.43 | 1.17 |
| 31 | 3.07 | Cu 71% | 1.14 | 1.76 | 0.64 | 1.18 |
| 32 | 3.12 | Cu 68% | 1.25 | 1.43 | 0.66 | 1.11 |
| 33 | 3.16 | Cu 56% | 1.78 | 1.73 | 0.91 | 1.47 |
| 34 | 3.16 | Cu 94% | 1.34 | 1.75 | 1.13 | 1.41 |
| 35 | 3.23 | Cu 87% | −0.04 | 0.42 | 0.04 | 0.14 |
| 36 | 3.26 | Cu 68% | 1.53 | 1.38 | 0.58 | 1.16 |
| 37 | 3.33 | Cu 95% | 2.30 | 2.81 | 1.75 | 2.29 |
| 38 | 3.34 | Cu 62% | 1.42 | 0.95 | 0.43 | 0.94 |
| 39 | 3.35 | Cu 85% | 1.05 | 1.30 | 1.11 | 1.15 |
| 40 | 3.55 | Cu 79% | 1.87 | 1.91 | 0.98 | 1.58 |
| 41 | 3.58 | Cu 91% | 1.54 | 1.39 | 0.59 | 1.17 |
| 42 | 3.60 | Cu 84% | 1.70 | 1.56 | 1.40 | 1.55 |
| 43 | 3.66 | Cu 80% | 1.02 | 1.06 | 0.35 | 0.81 |
| 44 | 3.69 | Cu 96% | 2.31 | 2.06 | 1.71 | 2.02 |
| 45 | 3.76 | Cu 69% | 1.16 | 0.94 | 1.72 | 1.27 |
| 46 | 3.80 | Cu 92% | 1.78 | 1.57 | 1.64 | 1.66 |
| 47 | 3.83 | Cu 92% | 2.05 | 1.67 | 1.17 | 1.63 |
| 48 | 3.84 | Cu 71% | 0.81 | 0.84 | 0.99 | 0.88 |
| 49 | 3.90 | Cu 67% | 1.42 | 1.36 | 1.53 | 1.44 |
| 50 | 3.92 | Cu 66% | 1.20 | 0.68 | 1.74 | 1.21 |
| 51 | 4.05 | Cu 62% | 0.98 | 0.93 | 1.44 | 1.12 |
| 52 | 4.15 | Cu 52% | 1.34 | 1.00 | 1.79 | 1.38 |
| 53 | 4.18 | O 63% | 2.15 | 2.05 | 1.35 | 1.85 |
| 54 | 4.24 | O 48% | 2.52 | 1.71 | 1.50 | 1.91 |
| 55 | 4.43 | Cu 50% | 1.28 | 1.08 | 1.14 | 1.17 |
| 56 | 4.48 | Cu 56% | 1.19 | 1.02 | 1.13 | 1.11 |
| 57 | 4.48 | Cu 60% | 1.19 | 1.02 | 1.13 | 1.11 |
| 58 | 4.75 | Cu 58% | 0.37 | 1.02 | 2.03 | 1.14 |
| 59 | 4.76 | O 71% | 1.10 | 1.34 | 0.38 | 0.94 |
| 60 | 4.96 | O 42% | 1.07 | 1.19 | 1.21 | 1.16 |
| 61 | 5.00 | Cu 56% | 0.62 | 1.17 | 1.28 | 1.02 |
| 62 | 5.02 | O 58% | 1.31 | 1.30 | 0.61 | 1.07 |
| 63 | 5.12 | Cu 55% | 0.28 | 0.67 | 0.69 | 0.55 |
| 64 | 5.16 | O 65% | 0.95 | 1.84 | 1.60 | 1.46 |
| 65 | 5.50 | Cu 60% | 0.38 | 0.65 | 0.64 | 0.56 |
| 66 | 5.74 | Cu 43% | 0.65 | 1.20 | 1.44 | 1.09 |
| 67 | 6.13 | O 51% | 0.68 | 1.01 | 1.01 | 0.90 |
| 68 | 6.26 | O 41% | 0.48 | 0.74 | 0.95 | 0.72 |
| 69 | 6.31 | O 41% | 0.59 | 0.91 | 0.87 | 0.79 |
| 70 | 6.65 | O 58% | 0.49 | 1.19 | 1.16 | 0.95 |
| 71 | 6.71 | Cu 39% | 0.72 | 1.03 | 0.81 | 0.85 |
| 72 | 6.86 | O 52% | 0.85 | 1.40 | 1.40 | 1.22 |
| 73 | 7.03 | O 64% | 1.03 | 1.26 | 0.92 | 1.07 |
| 74 | 7.14 | O 57% | 0.50 | 0.73 | 0.58 | 0.60 |
| 75 | 7.45 | O 86% | 0.32 | 0.19 | −0.52 | 0.00 |
| 76 | 7.69 | O 72% | 0.88 | 1.45 | 1.32 | 1.22 |
| 77 | 7.78 | O 78% | 0.52 | 0.70 | 0.97 | 0.73 |
| 78 | 7.79 | O 89% | 0.69 | 0.95 | 0.95 | 0.86 |
| 79 | 7.88 | O 89% | 0.68 | 1.08 | 1.19 | 0.98 |
| 80 | 7.90 | O 80% | 0.57 | 0.90 | 0.84 | 0.77 |
| 81 | 7.90 | O 78% | 0.57 | 0.90 | 0.84 | 0.77 |
| 82 | 8.02 | O 49% | 0.31 | 0.85 | 0.62 | 0.59 |
| 83 | 8.25 | O 73% | 0.40 | 0.57 | 0.14 | 0.37 |
| 84 | 8.55 | O 72% | 0.71 | 0.91 | 0.61 | 0.74 |
| 85 | 9.30 | Cu 36% | 0.40 | 1.36 | 0.89 | 0.88 |
| 86 | 9.41 | O 67% | 0.59 | 1.20 | 1.02 | 0.94 |
| 87 | 9.41 | O 69% | 0.59 | 1.20 | 1.02 | 0.94 |
| 88 | 9.65 | O 68% | 0.68 | 1.23 | 1.08 | 0.99 |
| 89 | 9.72 | O 55% | 0.53 | 1.37 | 1.24 | 1.05 |
| 90 | 9.79 | O 58% | 0.47 | 1.23 | 1.13 | 0.94 |
| 91 | 9.91 | O 82% | 0.49 | 0.21 | 0.20 | 0.30 |
| 92 | 10.14 | O 64% | 0.50 | 1.07 | 1.40 | 0.99 |
| 93 | 10.58 | O 76% | 0.18 | 0.97 | 2.06 | 1.07 |
| 94 | 10.61 | O 69% | 0.71 | 1.18 | 0.97 | 0.95 |
| 95 | 10.96 | O 74% | 0.77 | 1.13 | 0.98 | 0.96 |
| 96 | 12.50 | O 94% | 0.49 | 0.91 | 1.61 | 1.01 |
| 97 | 12.94 | O 79% | 0.19 | 1.28 | 1.46 | 0.98 |
| 98 | 13.04 | O 92% | 0.56 | 0.97 | 1.74 | 1.09 |
| 99 | 13.13 | O 92% | 0.55 | 0.84 | 1.82 | 1.07 |
| 100 | 13.29 | O 82% | 0.31 | 1.17 | 1.46 | 0.98 |
| 101 | 13.57 | O 84% | 0.09 | 0.85 | 1.01 | 0.65 |
| 102 | 13.59 | O 91% | 0.70 | 1.03 | 1.61 | 1.11 |
| 103 | 13.73 | O 90% | 0.20 | 0.90 | 1.01 | 0.71 |
| 104 | 13.93 | O 84% | 0.90 | 0.90 | 1.74 | 1.18 |
| 105 | 13.96 | O 83% | 0.36 | 0.86 | 1.13 | 0.79 |
| 106 | 14.08 | O 75% | 0.50 | 0.95 | 1.67 | 1.04 |
| 107 | 14.28 | O 87% | 0.70 | 0.97 | 1.48 | 1.05 |
| 108 | 14.30 | O 85% | −0.03 | 0.67 | 0.79 | 0.48 |
| 109 | 14.50 | O 69% | 0.41 | 0.84 | 1.42 | 0.89 |
| 110 | 14.74 | O 80% | 0.31 | 0.88 | 1.46 | 0.88 |
| 111 | 15.06 | O 86% | 0.06 | 0.63 | 1.16 | 0.62 |
| 112 | 15.13 | O 78% | 0.46 | 0.77 | 0.99 | 0.74 |
| 113 | 15.33 | O 76% | 0.44 | 0.97 | 1.36 | 0.92 |
| 114 | 15.37 | O 80% | 0.28 | 1.07 | 0.85 | 0.73 |
| 115 | 15.51 | O 84% | 0.29 | 0.94 | 1.38 | 0.87 |
| 116 | 15.54 | O 78% | 0.43 | 0.92 | 1.30 | 0.88 |
| 117 | 15.78 | O 85% | 0.26 | 0.86 | 1.25 | 0.79 |
| 118 | 17.49 | O 75% | −0.06 | 0.33 | 0.37 | 0.21 |
| 119 | 17.53 | O 84% | 0.10 | 0.25 | 0.98 | 0.44 |
| 120 | 18.04 | O 74% | 0.19 | 0.44 | 0.24 | 0.29 |
| 121 | 21.51 | O 88% | 0.45 | 0.68 | 0.97 | 0.70 |
| 122 | 21.82 | O 91% | 0.31 | 0.49 | 0.54 | 0.45 |
| 123 | 21.99 | O 89% | 0.09 | 0.14 | 0.02 | 0.08 |
| 124 | 22.11 | O 92% | 0.31 | 0.47 | 0.75 | 0.51 |
| 125 | 22.96 | O 76% | 0.41 | 0.57 | 0.90 | 0.63 |
| 126 | 23.25 | O 80% | 0.08 | 0.08 | 0.00 | 0.05 |
| 127 | 23.49 | O 72% | 0.19 | 0.22 | 0.15 | 0.19 |
| 128 | 23.77 | O 89% | 0.50 | 0.62 | 1.08 | 0.73 |
| 129 | 23.92 | O 82% | 0.42 | 0.64 | 1.05 | 0.70 |
| 130 | 24.00 | O 90% | 0.43 | 0.51 | 1.03 | 0.66 |
| 131 | 24.30 | O 88% | 0.54 | 0.58 | 1.18 | 0.77 |
| 132 | 24.50 | O 80% | 0.40 | 0.55 | 0.98 | 0.65 |
| 133 | 24.67 | O 94% | 0.14 | 0.27 | 0.22 | 0.21 |
| 134 | 24.71 | O 97% | 0.08 | 0.14 | 0.03 | 0.08 |
| 135 | 24.78 | O 82% | 0.50 | 0.62 | 1.13 | 0.75 |
| 136 | 24.84 | O 93% | 0.17 | 0.20 | 0.24 | 0.20 |
| 137 | 24.86 | O 91% | 0.16 | 0.19 | 0.23 | 0.19 |
| 138 | 25.09 | O 80% | 0.20 | 0.40 | 0.32 | 0.31 |
| 139 | 25.39 | O 80% | 0.22 | 0.39 | 0.39 | 0.33 |
| 140 | 25.49 | O 80% | 0.18 | 0.35 | 0.26 | 0.27 |
| 141 | 28.26 | O 95% | 0.29 | 0.44 | 0.69 | 0.48 |
| 142 | 29.62 | O 60% | 0.38 | 0.57 | 0.99 | 0.65 |
| 143 | 30.27 | O 64% | 0.21 | 0.23 | 0.39 | 0.28 |
| 144 | 31.77 | O 58% | 0.12 | 0.32 | 0.07 | 0.17 |

Over the whole mesh, with the branches numbered by frequency at each wave vector:

| Branch | Range (THz) | Mean γ | Its standard deviation | Heat capacity at 300 K (k) | Mostly |
| --- | --- | --- | --- | --- | --- |
| 1 | 0.25 to 1.61 | 0.73 | 0.58 | 0.998 | Cu 57% |
| 2 | 0.28 to 1.65 | 0.98 | 0.40 | 0.997 | Cu 58% |
| 3 | 0.44 to 1.71 | 1.20 | 0.50 | 0.996 | Cu 60% |
| 4 | 1.38 to 1.75 | 1.26 | 0.50 | 0.995 | Cu 62% |
| 5 | 1.44 to 1.80 | 1.32 | 0.45 | 0.994 | Cu 66% |
| 6 | 1.48 to 1.84 | 1.27 | 0.40 | 0.994 | Cu 71% |
| 7 | 1.64 to 1.94 | 1.22 | 0.43 | 0.993 | Cu 74% |
| 8 | 1.70 to 1.98 | 1.22 | 0.38 | 0.992 | Cu 80% |
| 9 | 1.86 to 2.04 | 1.14 | 0.36 | 0.992 | Cu 79% |
| 10 | 1.92 to 2.09 | 1.35 | 0.44 | 0.991 | Cu 78% |
| 11 | 2.00 to 2.14 | 1.25 | 0.56 | 0.991 | Cu 80% |
| 12 | 2.05 to 2.21 | 1.27 | 0.52 | 0.990 | Cu 82% |
| 13 | 2.12 to 2.23 | 1.24 | 0.39 | 0.990 | Cu 82% |
| 14 | 2.18 to 2.29 | 1.57 | 0.53 | 0.989 | Cu 83% |
| 15 | 2.20 to 2.32 | 1.64 | 0.47 | 0.989 | Cu 84% |
| 16 | 2.22 to 2.39 | 1.49 | 0.34 | 0.989 | Cu 83% |
| 17 | 2.28 to 2.45 | 1.60 | 0.37 | 0.988 | Cu 83% |
| 18 | 2.33 to 2.48 | 1.49 | 0.32 | 0.988 | Cu 84% |
| 19 | 2.37 to 2.51 | 1.41 | 0.25 | 0.987 | Cu 84% |
| 20 | 2.43 to 2.56 | 1.46 | 0.26 | 0.987 | Cu 86% |
| 21 | 2.48 to 2.60 | 1.47 | 0.35 | 0.986 | Cu 84% |
| 22 | 2.52 to 2.65 | 1.52 | 0.37 | 0.986 | Cu 84% |
| 23 | 2.58 to 2.68 | 1.55 | 0.28 | 0.985 | Cu 86% |
| 24 | 2.63 to 2.73 | 1.53 | 0.30 | 0.985 | Cu 85% |
| 25 | 2.65 to 2.76 | 1.50 | 0.35 | 0.984 | Cu 84% |
| 26 | 2.68 to 2.82 | 1.55 | 0.30 | 0.984 | Cu 84% |
| 27 | 2.72 to 2.87 | 1.50 | 0.27 | 0.983 | Cu 81% |
| 28 | 2.77 to 2.94 | 1.55 | 0.31 | 0.983 | Cu 80% |
| 29 | 2.79 to 2.98 | 1.47 | 0.26 | 0.982 | Cu 78% |
| 30 | 2.86 to 3.04 | 1.52 | 0.25 | 0.981 | Cu 80% |
| 31 | 2.97 to 3.10 | 1.54 | 0.23 | 0.981 | Cu 80% |
| 32 | 3.01 to 3.15 | 1.63 | 0.21 | 0.980 | Cu 83% |
| 33 | 3.05 to 3.17 | 1.73 | 0.23 | 0.979 | Cu 86% |
| 34 | 3.08 to 3.20 | 1.72 | 0.27 | 0.979 | Cu 85% |
| 35 | 3.16 to 3.27 | 1.63 | 0.29 | 0.978 | Cu 83% |
| 36 | 3.19 to 3.32 | 1.55 | 0.25 | 0.978 | Cu 80% |
| 37 | 3.23 to 3.39 | 1.48 | 0.25 | 0.977 | Cu 79% |
| 38 | 3.28 to 3.46 | 1.31 | 0.24 | 0.976 | Cu 75% |
| 39 | 3.32 to 3.53 | 1.12 | 0.27 | 0.976 | Cu 74% |
| 40 | 3.34 to 3.56 | 1.18 | 0.25 | 0.975 | Cu 75% |
| 41 | 3.42 to 3.61 | 1.13 | 0.24 | 0.974 | Cu 77% |
| 42 | 3.50 to 3.65 | 1.20 | 0.18 | 0.973 | Cu 78% |
| 43 | 3.57 to 3.69 | 1.17 | 0.20 | 0.972 | Cu 77% |
| 44 | 3.60 to 3.74 | 1.18 | 0.24 | 0.972 | Cu 78% |
| 45 | 3.67 to 3.80 | 1.21 | 0.19 | 0.971 | Cu 78% |
| 46 | 3.72 to 3.88 | 1.30 | 0.25 | 0.970 | Cu 78% |
| 47 | 3.76 to 3.91 | 1.31 | 0.16 | 0.969 | Cu 75% |
| 48 | 3.81 to 3.96 | 1.32 | 0.21 | 0.968 | Cu 73% |
| 49 | 3.88 to 4.02 | 1.33 | 0.23 | 0.968 | Cu 71% |
| 50 | 3.94 to 4.07 | 1.24 | 0.25 | 0.966 | Cu 67% |
| 51 | 4.02 to 4.19 | 1.29 | 0.18 | 0.965 | Cu 63% |
| 52 | 4.05 to 4.25 | 1.20 | 0.19 | 0.964 | Cu 61% |
| 53 | 4.13 to 4.36 | 1.17 | 0.18 | 0.963 | Cu 51% |
| 54 | 4.17 to 4.45 | 1.21 | 0.22 | 0.961 | Cu 51% |
| 55 | 4.30 to 4.53 | 1.29 | 0.19 | 0.959 | Cu 45% |
| 56 | 4.35 to 4.60 | 1.23 | 0.22 | 0.958 | Cu 44% |
| 57 | 4.43 to 4.67 | 1.17 | 0.23 | 0.956 | O 44% |
| 58 | 4.46 to 4.81 | 1.22 | 0.14 | 0.955 | O 45% |
| 59 | 4.59 to 4.89 | 1.20 | 0.13 | 0.953 | O 47% |
| 60 | 4.69 to 5.05 | 1.04 | 0.12 | 0.950 | O 48% |
| 61 | 4.87 to 5.11 | 1.11 | 0.13 | 0.949 | O 48% |
| 62 | 4.98 to 5.27 | 0.94 | 0.15 | 0.946 | O 47% |
| 63 | 5.10 to 5.41 | 0.93 | 0.18 | 0.944 | O 52% |
| 64 | 5.21 to 5.60 | 0.98 | 0.21 | 0.940 | O 53% |
| 65 | 5.34 to 5.73 | 1.04 | 0.17 | 0.936 | O 52% |
| 66 | 5.52 to 6.05 | 1.03 | 0.17 | 0.932 | O 49% |
| 67 | 5.69 to 6.16 | 0.97 | 0.13 | 0.928 | O 52% |
| 68 | 6.13 to 6.38 | 0.76 | 0.08 | 0.920 | O 52% |
| 69 | 6.30 to 6.74 | 0.83 | 0.15 | 0.915 | O 51% |
| 70 | 6.47 to 6.82 | 0.89 | 0.09 | 0.911 | O 49% |
| 71 | 6.63 to 6.95 | 0.82 | 0.09 | 0.907 | O 53% |
| 72 | 6.75 to 7.09 | 0.85 | 0.12 | 0.903 | O 57% |
| 73 | 6.89 to 7.21 | 0.81 | 0.17 | 0.899 | O 58% |
| 74 | 7.16 to 7.39 | 0.70 | 0.13 | 0.895 | O 59% |
| 75 | 7.27 to 7.49 | 0.60 | 0.19 | 0.891 | O 66% |
| 76 | 7.41 to 7.63 | 0.51 | 0.21 | 0.888 | O 72% |
| 77 | 7.49 to 7.75 | 0.62 | 0.14 | 0.885 | O 66% |
| 78 | 7.61 to 7.87 | 0.61 | 0.14 | 0.881 | O 62% |
| 79 | 7.69 to 8.10 | 0.74 | 0.11 | 0.876 | O 74% |
| 80 | 7.91 to 8.21 | 0.78 | 0.09 | 0.872 | O 75% |
| 81 | 7.94 to 8.33 | 0.76 | 0.12 | 0.869 | O 72% |
| 82 | 8.06 to 8.46 | 0.80 | 0.09 | 0.865 | O 73% |
| 83 | 8.24 to 8.61 | 0.83 | 0.12 | 0.862 | O 73% |
| 84 | 8.43 to 8.83 | 0.87 | 0.06 | 0.856 | O 72% |
| 85 | 8.90 to 9.31 | 1.02 | 0.16 | 0.840 | O 56% |
| 86 | 9.04 to 9.40 | 0.97 | 0.12 | 0.836 | O 63% |
| 87 | 9.17 to 9.48 | 1.05 | 0.09 | 0.832 | O 64% |
| 88 | 9.23 to 9.65 | 0.94 | 0.11 | 0.827 | O 67% |
| 89 | 9.61 to 9.76 | 0.94 | 0.08 | 0.823 | O 64% |
| 90 | 9.77 to 9.95 | 0.93 | 0.08 | 0.817 | O 67% |
| 91 | 9.87 to 10.10 | 0.76 | 0.19 | 0.812 | O 72% |
| 92 | 10.08 to 10.38 | 0.78 | 0.10 | 0.805 | O 72% |
| 93 | 10.35 to 10.64 | 0.85 | 0.08 | 0.794 | O 73% |
| 94 | 10.46 to 10.72 | 0.89 | 0.11 | 0.790 | O 74% |
| 95 | 10.70 to 10.95 | 0.96 | 0.06 | 0.784 | O 75% |
| 96 | 12.36 to 12.62 | 0.97 | 0.03 | 0.725 | O 91% |
| 97 | 12.54 to 12.90 | 1.00 | 0.04 | 0.718 | O 88% |
| 98 | 12.65 to 13.11 | 0.84 | 0.08 | 0.709 | O 88% |
| 99 | 12.89 to 13.22 | 0.87 | 0.10 | 0.703 | O 87% |
| 100 | 13.07 to 13.46 | 0.93 | 0.13 | 0.696 | O 85% |
| 101 | 13.20 to 13.61 | 0.95 | 0.19 | 0.689 | O 83% |
| 102 | 13.60 to 13.83 | 1.06 | 0.11 | 0.680 | O 85% |
| 103 | 13.71 to 13.95 | 0.99 | 0.13 | 0.674 | O 84% |
| 104 | 13.89 to 14.08 | 0.96 | 0.11 | 0.670 | O 82% |
| 105 | 13.95 to 14.17 | 1.00 | 0.09 | 0.666 | O 82% |
| 106 | 14.09 to 14.41 | 0.96 | 0.14 | 0.660 | O 80% |
| 107 | 14.27 to 14.62 | 0.95 | 0.08 | 0.654 | O 81% |
| 108 | 14.32 to 14.70 | 0.88 | 0.10 | 0.649 | O 80% |
| 109 | 14.50 to 14.89 | 0.90 | 0.06 | 0.645 | O 80% |
| 110 | 14.63 to 14.98 | 0.77 | 0.07 | 0.640 | O 82% |
| 111 | 14.85 to 15.15 | 0.75 | 0.06 | 0.632 | O 82% |
| 112 | 14.92 to 15.27 | 0.73 | 0.06 | 0.626 | O 84% |
| 113 | 15.19 to 15.36 | 0.76 | 0.06 | 0.622 | O 82% |
| 114 | 15.30 to 15.53 | 0.76 | 0.03 | 0.618 | O 81% |
| 115 | 15.36 to 15.66 | 0.84 | 0.03 | 0.613 | O 82% |
| 116 | 15.52 to 15.86 | 0.80 | 0.04 | 0.609 | O 82% |
| 117 | 15.70 to 16.02 | 0.75 | 0.02 | 0.601 | O 81% |
| 118 | 17.50 to 17.58 | 0.31 | 0.06 | 0.539 | O 79% |
| 119 | 17.53 to 17.68 | 0.37 | 0.06 | 0.536 | O 81% |
| 120 | 18.00 to 18.15 | 0.29 | 0.01 | 0.521 | O 74% |
| 121 | 21.52 to 21.80 | 0.65 | 0.04 | 0.401 | O 89% |
| 122 | 21.79 to 21.93 | 0.44 | 0.03 | 0.394 | O 90% |
| 123 | 21.95 to 22.11 | 0.25 | 0.08 | 0.389 | O 90% |
| 124 | 22.11 to 22.33 | 0.33 | 0.07 | 0.383 | O 93% |
| 125 | 22.83 to 23.16 | 0.61 | 0.02 | 0.360 | O 75% |
| 126 | 23.20 to 23.34 | 0.12 | 0.03 | 0.352 | O 78% |
| 127 | 23.42 to 23.66 | 0.26 | 0.05 | 0.345 | O 75% |
| 128 | 23.77 to 23.88 | 0.70 | 0.02 | 0.336 | O 88% |
| 129 | 23.93 to 24.01 | 0.71 | 0.01 | 0.332 | O 84% |
| 130 | 24.01 to 24.19 | 0.59 | 0.03 | 0.328 | O 88% |
| 131 | 24.27 to 24.41 | 0.72 | 0.05 | 0.321 | O 87% |
| 132 | 24.42 to 24.69 | 0.58 | 0.10 | 0.317 | O 84% |
| 133 | 24.67 to 24.71 | 0.21 | 0.09 | 0.312 | O 93% |
| 134 | 24.69 to 24.76 | 0.31 | 0.17 | 0.312 | O 91% |
| 135 | 24.72 to 24.83 | 0.44 | 0.17 | 0.310 | O 88% |
| 136 | 24.82 to 24.94 | 0.25 | 0.02 | 0.308 | O 90% |
| 137 | 24.85 to 25.00 | 0.28 | 0.08 | 0.306 | O 88% |
| 138 | 25.05 to 25.37 | 0.30 | 0.01 | 0.298 | O 81% |
| 139 | 25.36 to 25.50 | 0.33 | 0.02 | 0.293 | O 80% |
| 140 | 25.46 to 25.72 | 0.28 | 0.02 | 0.290 | O 80% |
| 141 | 28.25 to 28.28 | 0.47 | 0.00 | 0.227 | O 96% |
| 142 | 29.57 to 29.87 | 0.64 | 0.01 | 0.199 | O 60% |
| 143 | 30.27 to 30.44 | 0.27 | 0.00 | 0.186 | O 63% |
| 144 | 31.77 to 31.98 | 0.17 | 0.00 | 0.161 | O 58% |

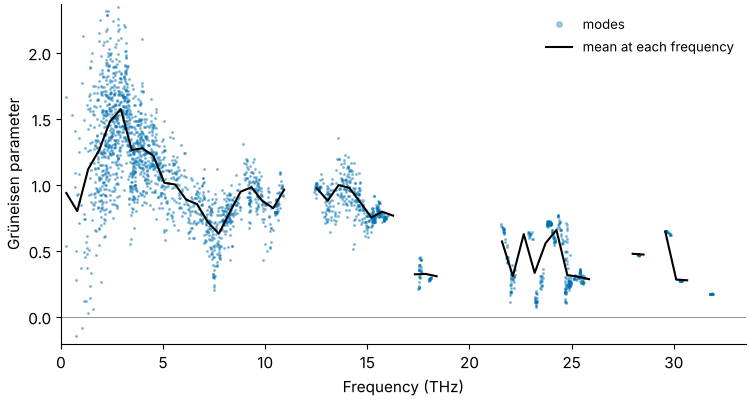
The volume Grüneisen parameters of 2,500 modes of ordering F2-12 picked at random from the mesh, of which 13 lie outside the plot. A positive one softens as the crystal swells. Modes with a negative one hold 0.1% of the heat capacity at 300 K.

#### Expansion to first order

Warming at a fixed cell builds up a thermal pressure, positive in compression, whose slope with temperature is Σ c·γᵢ/V over the modes, where c is a mode's heat capacity. Letting the cell yield turns that into α = S·Σ c·γ/V. At 300 K, Cv = 2.3526 k per atom and V = 11.885 Å³ per atom, so Cv/V = 2.7329 MPa/K.

| Direction | γ, weighted by heat capacity | Thermal pressure's slope (MPa/K) | α (10⁻⁶/K) |
| --- | --- | --- | --- |
| xx | 0.953 | 2.605 | 25.36 |
| yy | 1.228 | 3.356 | 15.62 |
| zz | 1.048 | 2.865 | −0.66 |
| yz | 0.000 | 0.000 | 0.00 |
| xz | −0.059 | −0.162 | −18.09 |
| xy | 0.000 | 0.000 | 0.00 |

The first three add up to a volume coefficient of 40.3×10⁻⁶/K, and the shears are engineering strains. The tensor's principal values are −3.5, 15.6, 28.2×10⁻⁶/K. Zero-point motion alone swells the static cell by 0.59% in volume. The heat capacity at constant pressure adds T·V·α·C·α, which is 0.0309 k per atom at 300 K.

| T (K) | γ = αBV/Cv | α along a (10⁻⁶/K) | along b | along c | α volume | Volume over the static one (%) | Cp (J/(K mol of atoms)) |
| --- | --- | --- | --- | --- | --- | --- | --- |
| 30 | 1.462 | 7.47 | 2.19 | 2.28 | 7.95 | 0.596 | 2.594 |
| 40 | 1.448 | 11.80 | 3.76 | 4.09 | 13.05 | 0.607 | 4.303 |
| 50 | 1.426 | 15.50 | 5.02 | 5.79 | 17.46 | 0.622 | 5.849 |
| 75 | 1.352 | 21.50 | 7.35 | 8.77 | 25.14 | 0.676 | 8.891 |
| 100 | 1.279 | 24.36 | 9.13 | 10.32 | 29.72 | 0.745 | 11.130 |
| 125 | 1.215 | 25.60 | 10.59 | 11.11 | 32.69 | 0.824 | 12.900 |
| 150 | 1.162 | 26.07 | 11.79 | 11.55 | 34.77 | 0.908 | 14.366 |
| 200 | 1.080 | 26.10 | 13.58 | 11.99 | 37.47 | 1.089 | 16.692 |
| 250 | 1.023 | 25.83 | 14.79 | 12.21 | 39.17 | 1.281 | 18.458 |
| 300 | 0.983 | 25.56 | 15.62 | 12.35 | 40.32 | 1.480 | 19.817 |
| 350 | 0.954 | 25.34 | 16.20 | 12.45 | 41.13 | 1.684 | 20.872 |
| 400 | 0.933 | 25.17 | 16.62 | 12.53 | 41.73 | 1.891 | 21.698 |
| 450 | 0.917 | 25.04 | 16.93 | 12.58 | 42.18 | 2.101 | 22.352 |
| 500 | 0.906 | 24.94 | 17.17 | 12.63 | 42.53 | 2.313 | 22.878 |
| 600 | 0.889 | 24.81 | 17.50 | 12.70 | 43.01 | 2.741 | 23.664 |
| 700 | 0.879 | 24.72 | 17.71 | 12.74 | 43.33 | 3.172 | 24.221 |
| 800 | 0.871 | 24.66 | 17.85 | 12.77 | 43.54 | 3.607 | 24.637 |
| 900 | 0.866 | 24.62 | 17.95 | 12.79 | 43.69 | 4.043 | 24.965 |
| 1000 | 0.863 | 24.58 | 18.02 | 12.80 | 43.80 | 4.480 | 25.235 |

Under 30 K the mesh is too coarse for the few modes that count.

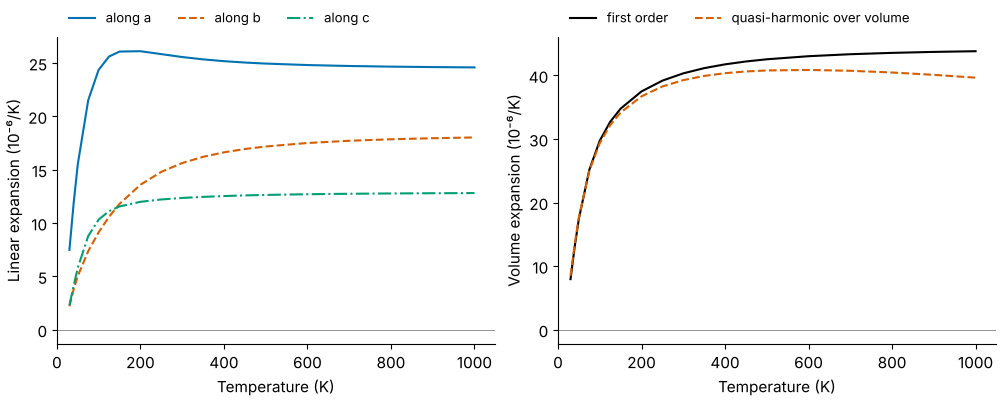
The coefficients of thermal expansion of ordering F2-12, along the conventional cell's axes to first order (left) and of its volume (right). The quasi-harmonic curve ends where its least free energy leaves the volumes in the fit, or at 1,000 K.

#### The quasi-harmonic approximation over volume

At each of these volumes the cell's shape and the atoms were relaxed in the static potential, and the phonons were calculated again. Energies are in meV per atom, the static one being measured from the static minimum.

| Change (%) | Volume (Å³/atom) | Static energy | Static pressure (GPa) | Lowest mode (THz) | Mean (THz) | Phonons' free energy at 0 K | 300 K | 600 K | 900 K | In the fit |
| --- | --- | --- | --- | --- | --- | --- | --- | --- | --- | --- |
| −3.5 | 11.469 | 3.31 | 2.664 | 0.27 | 10.052 | 62.36 | 22.63 | −80.77 | −221.03 | yes |
| −2.0 | 11.648 | 1.04 | 1.441 | 0.26 | 9.969 | 61.84 | 21.45 | −82.92 | −224.19 | yes |
| −1.0 | 11.767 | 0.25 | 0.694 | 0.26 | 9.918 | 61.53 | 20.70 | −84.30 | −226.23 | yes |
| 0.0 | 11.885 | 0.00 | 0.000 | 0.25 | 9.868 | 61.22 | 19.93 | −85.73 | −228.34 | yes |
| 1.0 | 12.004 | 0.24 | −0.643 | 0.24 | 9.824 | 60.95 | 19.26 | −86.97 | −230.17 | yes |
| 2.0 | 12.123 | 0.94 | −1.245 | 0.25 | 9.784 | 60.69 | 18.61 | −88.16 | −231.92 | yes |
| 3.5 | 12.301 | 2.80 | −2.070 | 0.23 | 9.725 | 60.33 | 17.60 | −90.06 | −234.73 | yes |
| 5.0 | 12.480 | 5.51 | −2.794 | 0.21 | 9.671 | 59.99 | 16.55 | −92.05 | −237.68 | yes |
| 7.0 | 12.717 | 10.30 | −3.639 | 0.18 | 9.612 | 59.63 | 15.43 | −94.15 | −240.78 | yes |
| 9.5 | 13.014 | 17.93 | −4.565 | 0.10 | 9.553 | 59.26 | 14.37 | −96.12 | −243.70 | yes |

The static energy is fitted by a third-order Birch–Murnaghan curve, which gives the calculated pressures within 0.02 GPa, and the phonons' free energy by a parabola, which misses it at 300 K by at most 0.101 meV per atom. Their sum F is least at the equilibrium volume. There B = V·∂²F/∂V², α = (∂s/∂V)/B with s the entropy, and Cp = Cv + T·V·B·α².

| T (K) | Volume (Å³/atom) | B (GPa) | α volume (10⁻⁶/K) | The same to first order | Cp (J/(K mol of atoms)) |
| --- | --- | --- | --- | --- | --- |
| 0 | 11.9538 | 66.9 | 0.0 | 0.0 | 0.000 |
| 50 | 11.9576 | 66.7 | 17.7 | 17.5 | 5.906 |
| 75 | 11.9642 | 66.5 | 25.0 | 25.1 | 8.939 |
| 100 | 11.9723 | 66.3 | 29.3 | 29.7 | 11.170 |
| 125 | 11.9816 | 66.1 | 32.2 | 32.7 | 12.934 |
| 150 | 11.9916 | 65.9 | 34.2 | 34.8 | 14.395 |
| 200 | 12.0129 | 65.5 | 36.7 | 37.5 | 16.712 |
| 250 | 12.0357 | 65.2 | 38.2 | 39.2 | 18.467 |
| 300 | 12.0588 | 64.9 | 39.2 | 40.3 | 19.815 |
| 350 | 12.0828 | 64.6 | 39.9 | 41.1 | 20.856 |
| 400 | 12.1071 | 64.3 | 40.3 | 41.7 | 21.667 |
| 450 | 12.1315 | 64.0 | 40.6 | 42.2 | 22.306 |
| 500 | 12.1562 | 63.7 | 40.8 | 42.5 | 22.815 |
| 600 | 12.2060 | 63.2 | 40.9 | 43.0 | 23.564 |
| 700 | 12.2558 | 62.8 | 40.7 | 43.3 | 24.080 |
| 800 | 12.3057 | 62.4 | 40.4 | 43.5 | 24.452 |
| 900 | 12.3555 | 62.1 | 40.1 | 43.7 | 24.732 |
| 1000 | 12.4049 | 61.8 | 39.6 | 43.8 | 24.949 |

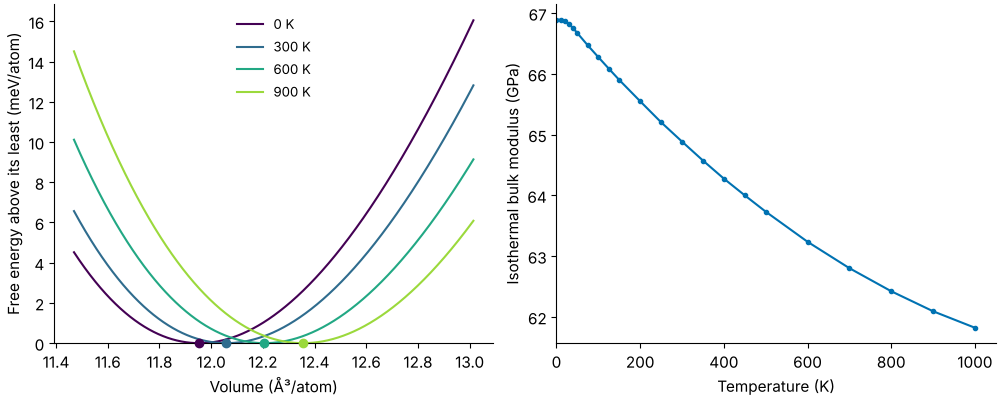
The fitted quasi-harmonic free energy of ordering F2-12 against volume, each curve measured from its own lowest value, with a dot on each minimum that lies inside the range (left). The bulk modulus is the curvature at the minimum (right).

#### Error bars

The first-order calculation was repeated with a supercell of 1536 atoms, a mesh of 6×6×4 and strains of ±1.0%. Its lowest mode is 0.33 THz. At 300 K the two runs give the following.

| Run | α along a (10⁻⁶/K) | along b | along c | α volume | γ = αBV/Cv | Static B (GPa) | Cp (J/(K mol of atoms)) | Entropy (J/(K mol of atoms)) |
| --- | --- | --- | --- | --- | --- | --- | --- | --- |
| Main | 25.56 | 15.62 | 12.35 | 40.32 | 0.98 | 66.63 | 19.82 | 25.86 |
| Repeated | 25.91 | 15.39 | 11.00 | 39.75 | 0.97 | 66.77 | 19.81 | 25.87 |

The fit over volume was repeated without an outer volume.

| Fit | B (GPa) | α volume (10⁻⁶/K) |
| --- | --- | --- |
| All volumes | 64.89 | 39.25 |
| Without the smallest | 65.16 | 39.67 |
| Without the largest | 63.72 | 40.31 |

| Value | Source | Arithmetic | Change |
| --- | --- | --- | --- |
| Volume expansion, first order (10⁻⁶/K) | supercell, mesh and strain | 39.75 − 40.32 | −0.57 |
| Volume expansion, first order (10⁻⁶/K) | the two theories | 39.25 − 40.32 | −1.07 |
| Volume expansion, quasi-harmonic over volume (10⁻⁶/K) | the two theories | 40.32 − 39.25 | 1.07 |
| Volume expansion, quasi-harmonic over volume (10⁻⁶/K) | the fit's range | 40.31 − 39.25 | 1.06 |
| Grüneisen parameter, αBV/Cv | supercell, mesh and strain | 0.97 − 0.98 | −0.01 |
| Grüneisen parameter, αBV/Cv | the two theories | −1.07 × 0.0244, which is BV/Cv in 10⁶ K | −0.03 |
| Cp (J/(K mol of atoms)) | supercell, mesh and strain | 19.81 − 19.82 | −0.01 |
| Cp (J/(K mol of atoms)) | the expansion's bar | 2 × 1.21/47.31 × 0.26, which is Cp − Cv; 47.31 is the sum of the principal expansions without their signs | 0.01 |
| Vibrational entropy (J/(K mol of atoms)) | supercell, mesh and strain | 25.87 − 25.86 | 0.01 |
| Static bulk modulus (GPa) | supercell, mesh and strain | 66.77 − 66.63 | 0.14 |
| Bulk modulus, quasi-harmonic over volume (GPa) | the fit's range | 63.72 − 64.89 | −1.17 |

A value's bar is the root of the sum of the squares of its changes, and at least one in the last place that is printed.

### Ordering F2-3

The ordering (C2, 48 atoms) was taken from DFT and relaxed again in the learned potential, since phonons need a structure at rest in the forces that are used. Its volume went from 11.436 to 11.868 Å³ per atom, a change of 3.8%, and the furthest that an atom moved within the cell was 0.154 Å. The conventional cell is then a = 9.841, b = 13.493 and c = 9.712 Å, with α = 90.0°, β = 117.9° and γ = 90.0°.

The force constants come from moving each of the 48 atoms of the primitive cell by ±0.02 Å along three axes, in a supercell of 3408 atoms whose shortest repeat is 35.7 Å. On a mesh of 8×8×6 wave vectors, which avoids Γ, the frequencies reach 31.48 THz and average 9.85 THz. The lowest is 0.25 THz, so none is imaginary.

The mesh's modes are spread as follows, per atom of the crystal. Each mode is divided among the elements by their shares of its kinetic energy.

| Frequency (THz) | All | O | P | V | Cu | As | Ta |
| --- | --- | --- | --- | --- | --- | --- | --- |
| 0.00 to 1.05 | 0.0176 | 0.0033 | 0.0002 | 0.0004 | 0.0100 | 0.0018 | 0.0018 |
| 1.05 to 2.10 | 0.2163 | 0.0272 | 0.0016 | 0.0026 | 0.1534 | 0.0131 | 0.0184 |
| 2.10 to 3.15 | 0.4722 | 0.0411 | 0.0023 | 0.0040 | 0.3923 | 0.0187 | 0.0139 |
| 3.15 to 4.20 | 0.3681 | 0.0582 | 0.0029 | 0.0044 | 0.2721 | 0.0194 | 0.0111 |
| 4.20 to 5.25 | 0.2327 | 0.0935 | 0.0028 | 0.0082 | 0.1064 | 0.0162 | 0.0057 |
| 5.25 to 6.30 | 0.1067 | 0.0582 | 0.0015 | 0.0062 | 0.0269 | 0.0120 | 0.0018 |
| 6.30 to 7.35 | 0.1453 | 0.0772 | 0.0030 | 0.0053 | 0.0396 | 0.0195 | 0.0008 |
| 7.35 to 8.40 | 0.1552 | 0.1099 | 0.0019 | 0.0025 | 0.0261 | 0.0141 | 0.0007 |
| 8.40 to 9.44 | 0.0980 | 0.0687 | 0.0010 | 0.0017 | 0.0181 | 0.0074 | 0.0010 |
| 9.44 to 10.49 | 0.1247 | 0.0873 | 0.0029 | 0.0051 | 0.0185 | 0.0105 | 0.0003 |
| 10.49 to 11.54 | 0.0425 | 0.0287 | 0.0014 | 0.0005 | 0.0071 | 0.0047 | 0.0001 |
| 11.54 to 12.59 | 0.0238 | 0.0217 | 0.0001 | 0.0004 | 0.0010 | 0.0006 | 0.0000 |
| 12.59 to 13.64 | 0.1233 | 0.1069 | 0.0013 | 0.0009 | 0.0085 | 0.0054 | 0.0003 |
| 13.64 to 14.69 | 0.1303 | 0.1087 | 0.0005 | 0.0015 | 0.0142 | 0.0049 | 0.0005 |
| 14.69 to 15.74 | 0.1487 | 0.1210 | 0.0013 | 0.0005 | 0.0216 | 0.0041 | 0.0002 |
| 15.74 to 16.79 | 0.0323 | 0.0262 | 0.0001 | 0.0000 | 0.0052 | 0.0007 | 0.0001 |
| 16.79 to 17.84 | 0.0417 | 0.0327 | 0.0077 | 0.0000 | 0.0012 | 0.0000 | 0.0000 |
| 17.84 to 18.89 | 0.0208 | 0.0155 | 0.0043 | 0.0000 | 0.0009 | 0.0000 | 0.0000 |
| 20.99 to 22.04 | 0.0699 | 0.0627 | 0.0000 | 0.0025 | 0.0005 | 0.0001 | 0.0040 |
| 22.04 to 23.09 | 0.0343 | 0.0275 | 0.0000 | 0.0049 | 0.0002 | 0.0002 | 0.0015 |
| 23.09 to 24.14 | 0.0828 | 0.0672 | 0.0000 | 0.0087 | 0.0003 | 0.0065 | 0.0001 |
| 24.14 to 25.19 | 0.1927 | 0.1692 | 0.0000 | 0.0018 | 0.0008 | 0.0207 | 0.0001 |
| 25.19 to 26.24 | 0.0370 | 0.0297 | 0.0000 | 0.0003 | 0.0001 | 0.0069 | 0.0000 |
| 27.28 to 28.33 | 0.0208 | 0.0201 | 0.0006 | 0.0000 | 0.0001 | 0.0000 | 0.0000 |
| 29.38 to 30.43 | 0.0417 | 0.0252 | 0.0163 | 0.0000 | 0.0000 | 0.0000 | 0.0000 |
| 30.43 to 31.48 | 0.0208 | 0.0122 | 0.0086 | 0.0000 | 0.0000 | 0.0000 | 0.0000 |

#### Heat capacity and entropy

With x = hν/kT, a mode adds k·x²eˣ/(eˣ − 1)² to the heat capacity, k[x/(eˣ − 1) − ln(1 − e⁻ˣ)] to the entropy, and hν/2 + kT ln(1 − e⁻ˣ) to the free energy. These are averaged over the mesh, and given per atom. The mean square frequency is 161.79 THz², which corresponds to a Debye temperature of (h/k)·√(5⟨ν²⟩/3) = 788 K.

| T (K) | Free energy (meV) | Energy (meV) | Entropy (k) | Cv (k) | Cv (J/(g K)) |
| --- | --- | --- | --- | --- | --- |
| 0 | 61.11 | 61.11 | 0.0000 | 0.0000 | 0.0000 |
| 30 | 61.03 | 61.35 | 0.1214 | 0.3124 | 0.0619 |
| 40 | 60.88 | 61.71 | 0.2397 | 0.5176 | 0.1025 |
| 50 | 60.62 | 62.23 | 0.3756 | 0.7031 | 0.1392 |
| 75 | 59.42 | 64.16 | 0.7338 | 1.0674 | 0.2114 |
| 100 | 57.46 | 66.76 | 1.0792 | 1.3344 | 0.2642 |
| 125 | 54.79 | 69.87 | 1.4003 | 1.5444 | 0.3058 |
| 150 | 51.45 | 73.39 | 1.6977 | 1.7178 | 0.3402 |
| 200 | 42.96 | 81.41 | 2.2313 | 1.9914 | 0.3943 |
| 250 | 32.32 | 90.46 | 2.6988 | 2.1971 | 0.4351 |
| 300 | 19.78 | 100.28 | 3.1139 | 2.3539 | 0.4661 |
| 350 | 5.54 | 110.69 | 3.4862 | 2.4739 | 0.4899 |
| 400 | −10.21 | 121.56 | 3.8228 | 2.5664 | 0.5082 |
| 450 | −27.36 | 132.77 | 4.1294 | 2.6382 | 0.5224 |
| 500 | −45.76 | 144.27 | 4.4104 | 2.6947 | 0.5336 |
| 600 | −85.97 | 167.86 | 4.9094 | 2.7757 | 0.5496 |
| 700 | −130.18 | 192.03 | 5.3415 | 2.8292 | 0.5602 |
| 800 | −177.88 | 216.58 | 5.7219 | 2.8660 | 0.5675 |
| 900 | −228.68 | 241.39 | 6.0611 | 2.8924 | 0.5727 |
| 1000 | −282.25 | 266.40 | 6.3668 | 2.9117 | 0.5766 |

#### Stiffness

The cell was strained by ±0.6% in each of the six Voigt directions, with shears as engineering strains, and its atoms were relaxed each time. x, y and z are the Cartesian axes in which the conventional cell's unit vectors are a = (0.573, 0.820, −0.012), b = (−0.820, 0.573, 0.001), c = (−0.262, −0.376, 0.889). Stresses are in GPa, and positive in tension.

| Strain | xx | yy | zz | yz | xz | xy | Energy (meV/atom) | Largest shift (Å) |
| --- | --- | --- | --- | --- | --- | --- | --- | --- |
| +xx | 0.706 | 0.303 | 0.510 | 0.010 | 0.071 | −0.036 | 0.159 | 0.017 |
| −xx | −0.738 | −0.315 | −0.532 | −0.012 | −0.067 | 0.031 | 0.163 | 0.016 |
| +yy | 0.303 | 0.605 | 0.462 | 0.070 | −0.014 | −0.103 | 0.136 | 0.018 |
| −yy | −0.314 | −0.637 | −0.482 | −0.069 | 0.011 | 0.106 | 0.142 | 0.017 |
| +zz | 0.509 | 0.460 | 1.072 | 0.056 | 0.039 | −0.067 | 0.241 | 0.012 |
| −zz | −0.533 | −0.484 | −1.110 | −0.050 | −0.035 | 0.066 | 0.247 | 0.011 |
| +yz | 0.010 | 0.067 | 0.051 | 0.151 | 0.012 | −0.009 | 0.035 | 0.012 |
| −yz | −0.013 | −0.072 | −0.054 | −0.151 | −0.011 | 0.009 | 0.034 | 0.011 |
| +xz | 0.066 | −0.014 | 0.035 | 0.011 | 0.143 | 0.016 | 0.032 | 0.013 |
| −xz | −0.072 | 0.010 | −0.039 | −0.011 | −0.143 | −0.016 | 0.032 | 0.013 |
| +xy | −0.034 | −0.106 | −0.067 | −0.008 | 0.016 | 0.096 | 0.023 | 0.005 |
| −xy | 0.033 | 0.103 | 0.065 | 0.010 | −0.016 | −0.098 | 0.023 | 0.005 |

Each column of the stiffness is the difference between two such stresses over 0.012. So C₁₁ = (0.706 − (−0.738))/0.012 = 120.3 GPa. Making the matrix symmetric and giving it the relaxed structure's symmetry changes no entry by more than 0.1 GPa.

| C (GPa) | xx | yy | zz | yz | xz | xy |
| --- | --- | --- | --- | --- | --- | --- |
| xx | 120.3 | 51.4 | 86.7 | 1.8 | 11.5 | −5.6 |
| yy | 51.4 | 103.5 | 78.6 | 11.6 | −2.1 | −17.4 |
| zz | 86.7 | 78.6 | 181.9 | 8.8 | 6.2 | −11.1 |
| yz | 1.8 | 11.6 | 8.8 | 25.2 | 1.9 | −1.5 |
| xz | 11.5 | −2.1 | 6.2 | 1.9 | 23.8 | 2.7 |
| xy | −5.6 | −17.4 | −11.1 | −1.5 | 2.7 | 16.2 |

Its least eigenvalue is 12.3 GPa, so it resists every strain. Its inverse is the compliance S, and one over the sum of S's upper left nine entries is the static bulk modulus under even pressure, 68.3 GPa.

#### Grüneisen parameters

The force constants were calculated again in each of the twelve strained cells. A mode with eigenvector e and angular frequency ω then has γᵢ = −⟨e|∂D/∂εᵢ|e⟩/(2ω²) = −∂ln ω/∂εᵢ, where D is the dynamical matrix, and its volume parameter is the mean of γ along x, y and z. The optical modes at Γ are these. Each tensor is given the relaxed structure's symmetry, since a supercell can have less. Modes within 0.005 THz share their mean. No separate long-range electric term is added to the phonons, so the splitting of longitudinal from transverse optical modes is missing at Γ and rough near it.

| Mode | THz | Mostly | γ xx | γ yy | γ zz | γ volume |
| --- | --- | --- | --- | --- | --- | --- |
| 4 | 1.36 | Cu 49% | 3.72 | 3.33 | 0.62 | 2.56 |
| 5 | 1.65 | Cu 80% | 2.04 | 2.12 | 1.60 | 1.92 |
| 6 | 1.74 | Cu 71% | 2.33 | 2.62 | 1.87 | 2.27 |
| 7 | 1.78 | Cu 71% | 2.21 | 2.00 | 2.22 | 2.14 |
| 8 | 1.80 | Cu 82% | 1.36 | 1.40 | 1.30 | 1.36 |
| 9 | 1.87 | Cu 61% | 2.66 | 2.34 | 2.23 | 2.41 |
| 10 | 1.90 | Cu 86% | 1.36 | 1.61 | 1.96 | 1.64 |
| 11 | 1.98 | Cu 56% | 1.99 | 1.79 | 0.75 | 1.51 |
| 12 | 2.10 | Cu 80% | 0.89 | 0.74 | −0.32 | 0.43 |
| 13 | 2.14 | Cu 90% | 2.63 | 2.36 | 3.10 | 2.70 |
| 14 | 2.22 | Cu 87% | 1.65 | 1.45 | −0.15 | 0.98 |
| 15 | 2.25 | Cu 82% | 1.69 | 1.81 | 2.18 | 1.90 |
| 16 | 2.31 | Cu 86% | 1.07 | 1.01 | −0.16 | 0.64 |
| 17 | 2.33 | Cu 80% | 1.62 | 1.65 | 1.15 | 1.47 |
| 18 | 2.39 | Cu 86% | 2.05 | 1.92 | 1.32 | 1.76 |
| 19 | 2.42 | Cu 94% | 1.00 | 0.85 | 0.78 | 0.88 |
| 20 | 2.46 | Cu 84% | 2.60 | 2.15 | 1.71 | 2.15 |
| 21 | 2.50 | Cu 93% | 1.76 | 1.40 | 1.23 | 1.46 |
| 22 | 2.52 | Cu 82% | 1.69 | 1.53 | 0.60 | 1.27 |
| 23 | 2.63 | Cu 78% | 1.71 | 1.21 | 0.92 | 1.28 |
| 24 | 2.66 | Cu 74% | 1.65 | 1.30 | 0.72 | 1.23 |
| 25 | 2.68 | Cu 76% | 2.09 | 1.83 | 0.40 | 1.44 |
| 26 | 2.80 | Cu 80% | 1.47 | 1.15 | 0.63 | 1.08 |
| 27 | 2.89 | Cu 83% | 1.46 | 1.34 | −0.08 | 0.90 |
| 28 | 2.90 | Cu 81% | 1.19 | 1.06 | 0.40 | 0.89 |
| 29 | 2.94 | Cu 71% | 1.49 | 1.54 | 1.26 | 1.43 |
| 30 | 2.96 | Cu 89% | 1.72 | 1.17 | 1.37 | 1.42 |
| 31 | 3.00 | Cu 79% | 1.83 | 1.84 | 0.81 | 1.49 |
| 32 | 3.07 | Cu 77% | 2.00 | 1.82 | 0.83 | 1.55 |
| 33 | 3.12 | Cu 93% | 2.07 | 1.87 | 1.07 | 1.67 |
| 34 | 3.19 | Cu 78% | 0.32 | 0.34 | 0.43 | 0.36 |
| 35 | 3.22 | Cu 95% | 2.19 | 1.96 | 1.17 | 1.77 |
| 36 | 3.24 | Cu 65% | 1.29 | 1.45 | 0.15 | 0.96 |
| 37 | 3.27 | Cu 94% | 2.34 | 2.18 | 1.31 | 1.94 |
| 38 | 3.35 | Cu 83% | 1.04 | 0.95 | 0.74 | 0.91 |
| 39 | 3.40 | Cu 54% | 1.58 | 1.63 | 0.85 | 1.35 |
| 40 | 3.49 | Cu 65% | 1.19 | 1.20 | 0.81 | 1.07 |
| 41 | 3.52 | Cu 86% | 1.66 | 1.76 | 1.68 | 1.70 |
| 42 | 3.56 | Cu 89% | 1.62 | 1.63 | 0.67 | 1.31 |
| 43 | 3.67 | Cu 72% | 0.79 | 0.83 | 0.54 | 0.72 |
| 44 | 3.70 | Cu 63% | 1.47 | 1.60 | 1.67 | 1.58 |
| 45 | 3.75 | Cu 72% | 0.98 | 1.14 | 1.06 | 1.06 |
| 46 | 3.76 | Cu 93% | 1.98 | 2.13 | 1.90 | 2.00 |
| 47 | 3.81 | Cu 81% | 1.68 | 1.72 | 2.10 | 1.84 |
| 48 | 3.84 | Cu 71% | 0.99 | 1.04 | 1.53 | 1.19 |
| 49 | 4.05 | Cu 63% | 1.02 | 0.99 | 0.85 | 0.95 |
| 50 | 4.07 | Cu 93% | 1.59 | 1.60 | 1.00 | 1.40 |
| 51 | 4.11 | Cu 69% | 1.34 | 1.31 | 2.05 | 1.57 |
| 52 | 4.21 | Cu 55% | 2.12 | 2.35 | 1.53 | 2.00 |
| 53 | 4.27 | Cu 59% | 1.25 | 1.34 | 1.94 | 1.51 |
| 54 | 4.35 | O 44% | 1.04 | 1.16 | 0.98 | 1.06 |
| 55 | 4.40 | O 50% | 1.48 | 1.61 | 0.84 | 1.31 |
| 56 | 4.47 | Cu 65% | 1.01 | 1.07 | 1.80 | 1.29 |
| 57 | 4.61 | O 60% | 1.48 | 1.44 | 1.22 | 1.38 |
| 58 | 4.66 | Cu 48% | 1.22 | 1.21 | 1.23 | 1.22 |
| 59 | 4.79 | Cu 56% | 1.07 | 0.86 | 1.43 | 1.12 |
| 60 | 4.88 | Cu 61% | 0.60 | 0.48 | 1.25 | 0.78 |
| 61 | 4.92 | O 38% | 1.19 | 1.27 | 1.19 | 1.22 |
| 62 | 5.03 | O 64% | 2.00 | 2.07 | 1.64 | 1.90 |
| 63 | 5.18 | Cu 59% | 0.96 | 0.75 | 1.49 | 1.07 |
| 64 | 5.32 | O 65% | 1.33 | 1.19 | 1.46 | 1.33 |
| 65 | 5.40 | Cu 58% | 0.63 | 0.53 | 0.80 | 0.65 |
| 66 | 5.83 | Cu 40% | 1.00 | 0.83 | 1.40 | 1.08 |
| 67 | 6.08 | O 38% | 0.61 | 0.55 | 1.00 | 0.72 |
| 68 | 6.12 | O 57% | 0.75 | 0.78 | 1.20 | 0.91 |
| 69 | 6.27 | O 57% | 1.22 | 1.03 | 1.51 | 1.25 |
| 70 | 6.42 | Cu 37% | 0.84 | 0.88 | 0.70 | 0.80 |
| 71 | 6.64 | O 67% | 1.65 | 1.35 | 1.32 | 1.44 |
| 72 | 6.82 | O 52% | 0.95 | 0.78 | 1.16 | 0.96 |
| 73 | 6.97 | O 48% | 1.13 | 0.92 | 1.19 | 1.08 |
| 74 | 7.11 | O 47% | 1.54 | 1.20 | 1.28 | 1.34 |
| 75 | 7.42 | O 63% | 0.80 | 0.70 | 0.83 | 0.77 |
| 76 | 7.48 | O 90% | 0.39 | 0.47 | −0.07 | 0.26 |
| 77 | 7.64 | O 65% | 0.92 | 0.82 | 1.10 | 0.95 |
| 78 | 7.77 | O 92% | 0.95 | 0.85 | 1.12 | 0.97 |
| 79 | 7.78 | O 67% | 0.62 | 0.57 | 0.81 | 0.66 |
| 80 | 7.93 | O 87% | 1.07 | 0.94 | 1.03 | 1.01 |
| 81 | 7.94 | O 76% | 0.76 | 0.73 | 0.81 | 0.77 |
| 82 | 8.34 | O 71% | 0.80 | 0.62 | 1.14 | 0.86 |
| 83 | 8.44 | O 75% | 0.78 | 0.70 | 0.31 | 0.60 |
| 84 | 8.84 | O 69% | 0.84 | 0.67 | 0.95 | 0.82 |
| 85 | 8.95 | O 52% | 0.51 | 0.24 | 1.01 | 0.58 |
| 86 | 9.13 | O 75% | 0.87 | 0.82 | 0.86 | 0.85 |
| 87 | 9.34 | O 64% | 1.35 | 1.11 | 1.43 | 1.30 |
| 88 | 9.53 | O 67% | 1.20 | 0.87 | 1.27 | 1.11 |
| 89 | 9.64 | O 80% | 0.43 | 0.46 | 0.10 | 0.33 |
| 90 | 9.80 | O 62% | 1.22 | 0.90 | 1.61 | 1.24 |
| 91 | 9.93 | O 74% | 0.99 | 0.72 | 1.97 | 1.23 |
| 92 | 10.16 | O 75% | 0.69 | 0.66 | 0.53 | 0.63 |
| 93 | 10.52 | O 43% | 0.67 | 0.46 | 1.44 | 0.86 |
| 94 | 10.68 | O 69% | 1.03 | 0.85 | 0.96 | 0.94 |
| 95 | 11.06 | O 71% | 1.11 | 0.92 | 0.99 | 1.01 |
| 96 | 12.49 | O 94% | 0.74 | 0.67 | 1.70 | 1.04 |
| 97 | 12.81 | O 94% | 0.64 | 0.58 | 1.62 | 0.95 |
| 98 | 13.10 | O 80% | 0.80 | 0.54 | 1.45 | 0.93 |
| 99 | 13.18 | O 92% | 0.80 | 0.67 | 1.68 | 1.05 |
| 100 | 13.37 | O 83% | 0.72 | 0.47 | 1.27 | 0.82 |
| 101 | 13.47 | O 90% | 0.84 | 0.68 | 1.48 | 1.00 |
| 102 | 13.54 | O 82% | 0.73 | 0.46 | 1.27 | 0.82 |
| 103 | 13.62 | O 89% | 0.82 | 0.78 | 1.49 | 1.03 |
| 104 | 13.94 | O 84% | 0.74 | 0.59 | 1.46 | 0.93 |
| 105 | 14.11 | O 77% | 0.81 | 0.68 | 1.57 | 1.02 |
| 106 | 14.12 | O 86% | 0.81 | 0.68 | 1.57 | 1.02 |
| 107 | 14.23 | O 90% | 0.63 | 0.47 | 1.04 | 0.71 |
| 108 | 14.38 | O 92% | 0.54 | 0.39 | 1.15 | 0.69 |
| 109 | 14.60 | O 78% | 0.72 | 0.55 | 1.31 | 0.86 |
| 110 | 14.64 | O 84% | 0.57 | 0.38 | 1.40 | 0.78 |
| 111 | 14.91 | O 75% | 0.80 | 0.63 | 1.49 | 0.97 |
| 112 | 15.21 | O 79% | 0.66 | 0.44 | 1.43 | 0.85 |
| 113 | 15.40 | O 83% | 0.85 | 0.65 | 1.42 | 0.97 |
| 114 | 15.46 | O 82% | 0.70 | 0.52 | 1.24 | 0.82 |
| 115 | 15.49 | O 78% | 0.74 | 0.58 | 1.20 | 0.84 |
| 116 | 15.77 | O 76% | 0.81 | 0.58 | 1.13 | 0.84 |
| 117 | 16.03 | O 84% | 0.73 | 0.51 | 1.27 | 0.83 |
| 118 | 17.01 | O 81% | 0.20 | 0.15 | 0.94 | 0.43 |
| 119 | 17.08 | O 75% | 0.22 | 0.06 | 0.29 | 0.19 |
| 120 | 18.08 | O 74% | 0.35 | 0.30 | 0.49 | 0.38 |
| 121 | 21.61 | O 90% | 0.39 | 0.32 | 0.80 | 0.50 |
| 122 | 21.63 | O 89% | 0.52 | 0.46 | 0.80 | 0.59 |
| 123 | 21.83 | O 91% | 0.39 | 0.32 | 0.56 | 0.42 |
| 124 | 21.88 | O 87% | 0.10 | 0.10 | 0.06 | 0.09 |
| 125 | 22.41 | O 76% | 0.50 | 0.42 | 1.01 | 0.64 |
| 126 | 23.48 | O 80% | 0.05 | 0.05 | −0.15 | −0.02 |
| 127 | 23.51 | O 89% | 0.59 | 0.56 | 1.20 | 0.78 |
| 128 | 23.69 | O 78% | 0.46 | 0.41 | 0.75 | 0.54 |
| 129 | 24.00 | O 75% | 0.32 | 0.28 | 0.43 | 0.34 |
| 130 | 24.21 | O 91% | 0.49 | 0.48 | 0.90 | 0.62 |
| 131 | 24.36 | O 90% | 0.35 | 0.33 | 0.56 | 0.42 |
| 132 | 24.45 | O 82% | 0.56 | 0.52 | 0.84 | 0.64 |
| 133 | 24.48 | O 95% | 0.22 | 0.20 | 0.31 | 0.24 |
| 134 | 24.64 | O 95% | 0.26 | 0.23 | 0.33 | 0.27 |
| 135 | 24.69 | O 91% | 0.35 | 0.32 | 0.60 | 0.42 |
| 136 | 24.97 | O 80% | 0.48 | 0.43 | 0.73 | 0.55 |
| 137 | 25.00 | O 91% | 0.14 | 0.14 | 0.18 | 0.15 |
| 138 | 25.08 | O 81% | 0.38 | 0.33 | 0.45 | 0.39 |
| 139 | 25.12 | O 80% | 0.45 | 0.40 | 0.70 | 0.52 |
| 140 | 25.63 | O 80% | 0.30 | 0.25 | 0.27 | 0.27 |
| 141 | 28.27 | O 96% | 0.41 | 0.37 | 0.79 | 0.52 |
| 142 | 29.80 | O 59% | 0.49 | 0.44 | 1.08 | 0.67 |
| 143 | 30.08 | O 62% | 0.31 | 0.30 | 0.57 | 0.39 |
| 144 | 31.27 | O 59% | 0.37 | 0.28 | 0.27 | 0.31 |

Over the whole mesh, with the branches numbered by frequency at each wave vector:

| Branch | Range (THz) | Mean γ | Its standard deviation | Heat capacity at 300 K (k) | Mostly |
| --- | --- | --- | --- | --- | --- |
| 1 | 0.25 to 1.60 | 1.07 | 0.95 | 0.998 | Cu 57% |
| 2 | 0.27 to 1.64 | 1.13 | 0.53 | 0.997 | Cu 58% |
| 3 | 0.44 to 1.68 | 1.33 | 0.59 | 0.996 | Cu 59% |
| 4 | 1.29 to 1.73 | 1.32 | 0.57 | 0.995 | Cu 62% |
| 5 | 1.41 to 1.79 | 1.26 | 0.49 | 0.994 | Cu 67% |
| 6 | 1.54 to 1.83 | 1.24 | 0.47 | 0.994 | Cu 71% |
| 7 | 1.68 to 1.89 | 1.12 | 0.48 | 0.993 | Cu 75% |
| 8 | 1.72 to 1.96 | 1.10 | 0.41 | 0.992 | Cu 81% |
| 9 | 1.86 to 2.04 | 1.05 | 0.43 | 0.992 | Cu 79% |
| 10 | 1.93 to 2.09 | 1.22 | 0.39 | 0.991 | Cu 78% |
| 11 | 1.99 to 2.13 | 1.15 | 0.37 | 0.991 | Cu 79% |
| 12 | 2.04 to 2.16 | 1.16 | 0.40 | 0.991 | Cu 80% |
| 13 | 2.12 to 2.21 | 1.52 | 0.51 | 0.990 | Cu 83% |
| 14 | 2.16 to 2.28 | 1.35 | 0.47 | 0.990 | Cu 83% |
| 15 | 2.22 to 2.33 | 1.38 | 0.35 | 0.989 | Cu 83% |
| 16 | 2.27 to 2.40 | 1.40 | 0.32 | 0.989 | Cu 83% |
| 17 | 2.30 to 2.47 | 1.37 | 0.29 | 0.988 | Cu 83% |
| 18 | 2.35 to 2.50 | 1.39 | 0.33 | 0.988 | Cu 84% |
| 19 | 2.38 to 2.54 | 1.30 | 0.31 | 0.987 | Cu 85% |
| 20 | 2.42 to 2.59 | 1.31 | 0.24 | 0.987 | Cu 84% |
| 21 | 2.47 to 2.63 | 1.42 | 0.32 | 0.986 | Cu 84% |
| 22 | 2.51 to 2.66 | 1.55 | 0.32 | 0.986 | Cu 85% |
| 23 | 2.57 to 2.70 | 1.63 | 0.31 | 0.985 | Cu 85% |
| 24 | 2.61 to 2.73 | 1.77 | 0.29 | 0.985 | Cu 85% |
| 25 | 2.66 to 2.78 | 1.84 | 0.23 | 0.984 | Cu 83% |
| 26 | 2.70 to 2.80 | 1.83 | 0.29 | 0.984 | Cu 83% |
| 27 | 2.74 to 2.87 | 1.75 | 0.32 | 0.983 | Cu 83% |
| 28 | 2.79 to 2.94 | 1.64 | 0.26 | 0.983 | Cu 80% |
| 29 | 2.84 to 2.97 | 1.54 | 0.26 | 0.982 | Cu 80% |
| 30 | 2.88 to 3.03 | 1.55 | 0.25 | 0.982 | Cu 81% |
| 31 | 2.93 to 3.07 | 1.59 | 0.24 | 0.981 | Cu 80% |
| 32 | 3.01 to 3.09 | 1.73 | 0.21 | 0.980 | Cu 84% |
| 33 | 3.04 to 3.15 | 1.71 | 0.25 | 0.980 | Cu 85% |
| 34 | 3.08 to 3.19 | 1.67 | 0.30 | 0.979 | Cu 85% |
| 35 | 3.10 to 3.23 | 1.75 | 0.23 | 0.979 | Cu 85% |
| 36 | 3.16 to 3.30 | 1.50 | 0.24 | 0.978 | Cu 82% |
| 37 | 3.21 to 3.34 | 1.47 | 0.26 | 0.978 | Cu 81% |
| 38 | 3.26 to 3.43 | 1.30 | 0.24 | 0.977 | Cu 76% |
| 39 | 3.29 to 3.47 | 1.28 | 0.20 | 0.976 | Cu 76% |
| 40 | 3.31 to 3.50 | 1.23 | 0.23 | 0.975 | Cu 76% |
| 41 | 3.44 to 3.59 | 1.25 | 0.21 | 0.974 | Cu 75% |
| 42 | 3.49 to 3.66 | 1.19 | 0.17 | 0.973 | Cu 76% |
| 43 | 3.54 to 3.72 | 1.22 | 0.18 | 0.973 | Cu 73% |
| 44 | 3.61 to 3.76 | 1.21 | 0.21 | 0.972 | Cu 73% |
| 45 | 3.65 to 3.81 | 1.22 | 0.20 | 0.971 | Cu 73% |
| 46 | 3.71 to 3.88 | 1.28 | 0.24 | 0.970 | Cu 73% |
| 47 | 3.75 to 3.93 | 1.20 | 0.23 | 0.969 | Cu 73% |
| 48 | 3.83 to 4.01 | 1.19 | 0.18 | 0.968 | Cu 69% |
| 49 | 3.90 to 4.07 | 1.18 | 0.16 | 0.967 | Cu 69% |
| 50 | 3.96 to 4.14 | 1.22 | 0.18 | 0.966 | Cu 68% |
| 51 | 4.04 to 4.23 | 1.21 | 0.20 | 0.964 | Cu 64% |
| 52 | 4.10 to 4.30 | 1.31 | 0.18 | 0.963 | Cu 63% |
| 53 | 4.20 to 4.38 | 1.30 | 0.16 | 0.962 | Cu 60% |
| 54 | 4.25 to 4.53 | 1.21 | 0.17 | 0.960 | Cu 54% |
| 55 | 4.31 to 4.58 | 1.20 | 0.16 | 0.959 | Cu 54% |
| 56 | 4.41 to 4.63 | 1.20 | 0.17 | 0.957 | Cu 48% |
| 57 | 4.46 to 4.73 | 1.22 | 0.13 | 0.956 | O 43% |
| 58 | 4.56 to 4.83 | 1.24 | 0.19 | 0.954 | O 45% |
| 59 | 4.63 to 4.93 | 1.29 | 0.17 | 0.952 | O 43% |
| 60 | 4.75 to 5.04 | 1.23 | 0.15 | 0.950 | O 44% |
| 61 | 4.86 to 5.12 | 1.26 | 0.17 | 0.948 | O 50% |
| 62 | 4.97 to 5.19 | 1.21 | 0.19 | 0.946 | O 46% |
| 63 | 5.10 to 5.37 | 1.18 | 0.27 | 0.944 | O 48% |
| 64 | 5.21 to 5.51 | 1.12 | 0.20 | 0.941 | O 49% |
| 65 | 5.35 to 5.72 | 1.30 | 0.19 | 0.937 | O 58% |
| 66 | 5.58 to 5.93 | 1.17 | 0.19 | 0.932 | O 54% |
| 67 | 5.69 to 6.16 | 1.05 | 0.21 | 0.927 | O 57% |
| 68 | 6.13 to 6.49 | 0.93 | 0.14 | 0.921 | O 55% |
| 69 | 6.27 to 6.64 | 0.89 | 0.15 | 0.916 | O 52% |
| 70 | 6.38 to 6.79 | 0.94 | 0.16 | 0.913 | O 49% |
| 71 | 6.51 to 6.88 | 1.09 | 0.18 | 0.909 | O 56% |
| 72 | 6.59 to 6.99 | 1.00 | 0.11 | 0.906 | O 53% |
| 73 | 6.85 to 7.15 | 1.00 | 0.15 | 0.901 | O 51% |
| 74 | 7.04 to 7.26 | 0.90 | 0.19 | 0.898 | O 54% |
| 75 | 7.18 to 7.41 | 0.81 | 0.25 | 0.894 | O 58% |
| 76 | 7.36 to 7.51 | 0.81 | 0.29 | 0.890 | O 61% |
| 77 | 7.48 to 7.67 | 0.69 | 0.17 | 0.886 | O 68% |
| 78 | 7.66 to 7.83 | 0.65 | 0.16 | 0.882 | O 66% |
| 79 | 7.76 to 8.01 | 0.84 | 0.14 | 0.877 | O 73% |
| 80 | 7.86 to 8.09 | 0.83 | 0.13 | 0.875 | O 74% |
| 81 | 7.95 to 8.21 | 0.84 | 0.05 | 0.871 | O 79% |
| 82 | 8.16 to 8.37 | 0.85 | 0.09 | 0.866 | O 77% |
| 83 | 8.34 to 8.49 | 0.80 | 0.10 | 0.862 | O 79% |
| 84 | 8.71 to 8.97 | 0.80 | 0.05 | 0.849 | O 67% |
| 85 | 8.85 to 9.06 | 0.78 | 0.08 | 0.845 | O 66% |
| 86 | 9.03 to 9.31 | 1.11 | 0.11 | 0.839 | O 71% |
| 87 | 9.25 to 9.46 | 1.09 | 0.09 | 0.833 | O 69% |
| 88 | 9.45 to 9.65 | 1.03 | 0.10 | 0.826 | O 69% |
| 89 | 9.59 to 9.92 | 0.91 | 0.22 | 0.821 | O 73% |
| 90 | 9.78 to 9.98 | 0.96 | 0.16 | 0.815 | O 70% |
| 91 | 9.90 to 10.13 | 1.01 | 0.09 | 0.811 | O 69% |
| 92 | 10.17 to 10.32 | 0.68 | 0.05 | 0.803 | O 75% |
| 93 | 10.31 to 10.55 | 0.87 | 0.11 | 0.797 | O 62% |
| 94 | 10.41 to 10.70 | 0.91 | 0.04 | 0.792 | O 64% |
| 95 | 10.59 to 11.05 | 0.87 | 0.07 | 0.784 | O 73% |
| 96 | 12.36 to 12.54 | 0.96 | 0.06 | 0.727 | O 91% |
| 97 | 12.49 to 12.91 | 0.93 | 0.05 | 0.717 | O 92% |
| 98 | 12.61 to 13.10 | 0.89 | 0.08 | 0.710 | O 88% |
| 99 | 12.91 to 13.16 | 0.97 | 0.07 | 0.704 | O 88% |
| 100 | 13.12 to 13.42 | 1.00 | 0.09 | 0.694 | O 85% |
| 101 | 13.36 to 13.54 | 0.83 | 0.09 | 0.690 | O 85% |
| 102 | 13.50 to 13.64 | 0.89 | 0.08 | 0.685 | O 84% |
| 103 | 13.63 to 13.94 | 1.06 | 0.06 | 0.678 | O 85% |
| 104 | 13.87 to 14.12 | 0.99 | 0.13 | 0.670 | O 82% |
| 105 | 14.04 to 14.28 | 1.04 | 0.07 | 0.663 | O 83% |
| 106 | 14.15 to 14.48 | 0.95 | 0.10 | 0.657 | O 83% |
| 107 | 14.26 to 14.62 | 0.89 | 0.06 | 0.652 | O 83% |
| 108 | 14.40 to 14.74 | 0.87 | 0.08 | 0.648 | O 85% |
| 109 | 14.57 to 14.91 | 0.84 | 0.07 | 0.643 | O 84% |
| 110 | 14.65 to 15.01 | 0.83 | 0.07 | 0.638 | O 84% |
| 111 | 14.86 to 15.19 | 0.83 | 0.06 | 0.632 | O 81% |
| 112 | 15.01 to 15.31 | 0.84 | 0.05 | 0.625 | O 81% |
| 113 | 15.21 to 15.39 | 0.86 | 0.04 | 0.621 | O 82% |
| 114 | 15.30 to 15.49 | 0.86 | 0.05 | 0.617 | O 81% |
| 115 | 15.44 to 15.63 | 0.86 | 0.02 | 0.612 | O 79% |
| 116 | 15.60 to 16.03 | 0.80 | 0.02 | 0.603 | O 78% |
| 117 | 15.90 to 16.17 | 0.79 | 0.02 | 0.594 | O 82% |
| 118 | 17.01 to 17.10 | 0.42 | 0.01 | 0.557 | O 81% |
| 119 | 17.09 to 17.21 | 0.24 | 0.02 | 0.553 | O 76% |
| 120 | 18.08 to 18.35 | 0.38 | 0.01 | 0.517 | O 75% |
| 121 | 21.53 to 21.64 | 0.50 | 0.01 | 0.403 | O 90% |
| 122 | 21.64 to 21.75 | 0.55 | 0.03 | 0.399 | O 89% |
| 123 | 21.78 to 21.92 | 0.36 | 0.07 | 0.395 | O 91% |
| 124 | 21.88 to 22.22 | 0.13 | 0.07 | 0.388 | O 89% |
| 125 | 22.30 to 22.84 | 0.64 | 0.02 | 0.375 | O 75% |
| 126 | 23.39 to 23.48 | 0.33 | 0.09 | 0.347 | O 84% |
| 127 | 23.50 to 23.77 | 0.47 | 0.07 | 0.342 | O 84% |
| 128 | 23.73 to 23.94 | 0.53 | 0.14 | 0.335 | O 80% |
| 129 | 23.92 to 24.15 | 0.39 | 0.13 | 0.331 | O 77% |
| 130 | 24.21 to 24.32 | 0.57 | 0.09 | 0.324 | O 89% |
| 131 | 24.33 to 24.44 | 0.42 | 0.08 | 0.321 | O 89% |
| 132 | 24.43 to 24.53 | 0.33 | 0.16 | 0.318 | O 92% |
| 133 | 24.48 to 24.62 | 0.41 | 0.12 | 0.316 | O 91% |
| 134 | 24.63 to 24.71 | 0.37 | 0.11 | 0.313 | O 90% |
| 135 | 24.68 to 24.82 | 0.49 | 0.06 | 0.311 | O 90% |
| 136 | 24.83 to 24.98 | 0.48 | 0.09 | 0.306 | O 83% |
| 137 | 24.99 to 25.10 | 0.27 | 0.07 | 0.303 | O 86% |
| 138 | 25.05 to 25.19 | 0.42 | 0.09 | 0.301 | O 81% |
| 139 | 25.12 to 25.42 | 0.38 | 0.07 | 0.298 | O 81% |
| 140 | 25.62 to 25.89 | 0.27 | 0.01 | 0.286 | O 80% |
| 141 | 28.27 to 28.29 | 0.52 | 0.00 | 0.227 | O 97% |
| 142 | 29.76 to 30.09 | 0.66 | 0.03 | 0.196 | O 59% |
| 143 | 30.09 to 30.27 | 0.40 | 0.03 | 0.190 | O 62% |
| 144 | 31.28 to 31.48 | 0.30 | 0.00 | 0.169 | O 59% |

#### Expansion to first order

Warming at a fixed cell builds up a thermal pressure, positive in compression, whose slope with temperature is Σ c·γᵢ/V over the modes, where c is a mode's heat capacity. Letting the cell yield turns that into α = S·Σ c·γ/V. At 300 K, Cv = 2.3539 k per atom and V = 11.868 Å³ per atom, so Cv/V = 2.7384 MPa/K.

| Direction | γ, weighted by heat capacity | Thermal pressure's slope (MPa/K) | α (10⁻⁶/K) |
| --- | --- | --- | --- |
| xx | 1.171 | 3.206 | 19.19 |
| yy | 1.083 | 2.965 | 23.05 |
| zz | 1.086 | 2.974 | −1.21 |
| yz | −0.022 | −0.061 | −12.70 |
| xz | −0.016 | −0.043 | −8.90 |
| xy | −0.120 | −0.329 | 10.54 |

The first three add up to a volume coefficient of 41.0×10⁻⁶/K, and the shears are engineering strains. The tensor's principal values are −3.2, 15.5, 28.7×10⁻⁶/K. Zero-point motion alone swells the static cell by 0.60% in volume. The heat capacity at constant pressure adds T·V·α·C·α, which is 0.0320 k per atom at 300 K.

| T (K) | γ = αBV/Cv | α along a (10⁻⁶/K) | along b | along c | α volume | Volume over the static one (%) | Cp (J/(K mol of atoms)) |
| --- | --- | --- | --- | --- | --- | --- | --- |
| 30 | 1.507 | 7.73 | 2.47 | 1.58 | 8.02 | 0.612 | 2.599 |
| 40 | 1.488 | 12.17 | 4.09 | 3.01 | 13.13 | 0.623 | 4.307 |
| 50 | 1.465 | 15.97 | 5.38 | 4.46 | 17.56 | 0.638 | 5.854 |
| 75 | 1.395 | 22.18 | 7.71 | 7.16 | 25.37 | 0.692 | 8.901 |
| 100 | 1.323 | 25.19 | 9.44 | 8.67 | 30.10 | 0.762 | 11.142 |
| 125 | 1.260 | 26.56 | 10.83 | 9.50 | 33.17 | 0.842 | 12.913 |
| 150 | 1.206 | 27.13 | 11.97 | 9.99 | 35.32 | 0.927 | 14.380 |
| 200 | 1.123 | 27.30 | 13.64 | 10.51 | 38.11 | 1.112 | 16.709 |
| 250 | 1.064 | 27.12 | 14.75 | 10.79 | 39.85 | 1.307 | 18.476 |
| 300 | 1.023 | 26.91 | 15.51 | 10.97 | 41.03 | 1.509 | 19.837 |
| 350 | 0.993 | 26.73 | 16.04 | 11.10 | 41.87 | 1.716 | 20.893 |
| 400 | 0.971 | 26.60 | 16.43 | 11.20 | 42.48 | 1.927 | 21.720 |
| 450 | 0.955 | 26.49 | 16.71 | 11.27 | 42.94 | 2.141 | 22.376 |
| 500 | 0.943 | 26.42 | 16.93 | 11.33 | 43.30 | 2.357 | 22.904 |
| 600 | 0.926 | 26.30 | 17.23 | 11.42 | 43.79 | 2.792 | 23.693 |
| 700 | 0.915 | 26.23 | 17.42 | 11.48 | 44.11 | 3.232 | 24.252 |
| 800 | 0.908 | 26.19 | 17.54 | 11.52 | 44.33 | 3.674 | 24.672 |
| 900 | 0.902 | 26.15 | 17.63 | 11.54 | 44.49 | 4.118 | 25.004 |
| 1000 | 0.899 | 26.13 | 17.70 | 11.57 | 44.60 | 4.564 | 25.277 |

Under 30 K the mesh is too coarse for the few modes that count.

#### The quasi-harmonic approximation over volume

At each of these volumes the cell's shape and the atoms were relaxed in the static potential, and the phonons were calculated again. Energies are in meV per atom, the static one being measured from the static minimum.

| Change (%) | Volume (Å³/atom) | Static energy | Static pressure (GPa) | Lowest mode (THz) | Mean (THz) | Phonons' free energy at 0 K | 300 K | 600 K | 900 K | In the fit |
| --- | --- | --- | --- | --- | --- | --- | --- | --- | --- | --- |
| −3.5 | 11.453 | 3.39 | 2.728 | 0.26 | 10.043 | 62.30 | 22.55 | −80.90 | −221.21 | yes |
| −2.0 | 11.631 | 1.07 | 1.476 | 0.25 | 9.956 | 61.77 | 21.33 | −83.11 | −224.46 | yes |
| −1.0 | 11.749 | 0.26 | 0.712 | 0.24 | 9.903 | 61.43 | 20.54 | −84.56 | −226.59 | yes |
| 0.0 | 11.868 | 0.00 | 0.000 | 0.23 | 9.852 | 61.12 | 19.78 | −85.97 | −228.68 | yes |
| 1.0 | 11.987 | 0.25 | −0.658 | 0.22 | 9.804 | 60.82 | 19.02 | −87.37 | −230.74 | yes |
| 2.0 | 12.105 | 0.96 | −1.267 | 0.22 | 9.758 | 60.53 | 18.25 | −88.81 | −232.87 | yes |
| 3.5 | 12.283 | 2.84 | −2.087 | 0.20 | 9.697 | 60.16 | 17.15 | −90.87 | −235.93 | yes |
| 5.0 | 12.461 | 5.57 | −2.807 | 0.15 | 9.641 | 59.81 | 16.00 | −93.08 | −239.20 | yes |
| 7.0 | 12.699 | 2.18 | −1.442 | 0.17 | 9.912 | 61.49 | 17.83 | −90.34 | −235.38 | no |
| 9.5 | 12.995 | 5.50 | −2.124 | 0.10 | 9.890 | 61.35 | 17.02 | −91.94 | −237.76 | no |

Modes that are imaginary or under 0.1 THz are left out of the sums, and take their entropy with them. So the fit uses the longest run of volumes round the static one in which a real lowest mode keeps a third of its frequency, the share that is left out changes by under 0.05%, the cell relaxed, and the results lie on smooth curves.

The static energy is fitted by a third-order Birch–Murnaghan curve, which gives the calculated pressures within 0.02 GPa, and the phonons' free energy by a parabola, which misses it at 300 K by at most 0.030 meV per atom. Their sum F is least at the equilibrium volume. There B = V·∂²F/∂V², α = (∂s/∂V)/B with s the entropy, and Cp = Cv + T·V·B·α².

| T (K) | Volume (Å³/atom) | B (GPa) | α volume (10⁻⁶/K) | The same to first order | Cp (J/(K mol of atoms)) |
| --- | --- | --- | --- | --- | --- |
| 0 | 11.9390 | 68.0 | 0.0 | 0.0 | 0.000 |
| 50 | 11.9436 | 67.5 | 19.3 | 17.6 | 5.918 |
| 75 | 11.9506 | 67.0 | 27.3 | 25.4 | 8.962 |
| 100 | 11.9595 | 66.5 | 32.3 | 30.1 | 11.200 |
| 125 | 11.9696 | 66.0 | 35.6 | 33.2 | 12.969 |
| 150 | 11.9807 | 65.4 | 38.1 | 35.3 | 14.435 |
| 200 | 12.0046 | 64.3 | 41.7 | 38.1 | 16.765 |
| 250 | 12.0306 | 63.2 | 44.2 | 39.9 | 18.537 |
| 300 | 12.0578 | 62.2 | 46.2 | 41.0 | 19.904 |
| 350 | 12.0863 | 61.1 | 47.9 | 41.9 | 20.968 |
| 400 | 12.1156 | 60.0 | 49.4 | 42.5 | 21.805 |
| 450 | 12.1461 | 58.9 | 50.8 | 42.9 | 22.474 |
| 500 | 12.1774 | 57.8 | 52.2 | 43.3 | 23.017 |
| 600 | 12.2427 | 55.6 | 54.8 | 43.8 | 23.847 |
| 700 | 12.3115 | 53.3 | 57.4 | 44.1 | 24.463 |
| 800 | 12.3842 | 51.1 | 60.2 | 44.3 | 24.958 |

By 900 K the least free energy has left the volumes in the fit, and no value is given.

#### Error bars

The first-order calculation was repeated with a supercell of 1536 atoms, a mesh of 6×6×4 and strains of ±1.0%. Its lowest mode is 0.33 THz. At 300 K the two runs give the following.

| Run | α along a (10⁻⁶/K) | along b | along c | α volume | γ = αBV/Cv | Static B (GPa) | Cp (J/(K mol of atoms)) | Entropy (J/(K mol of atoms)) |
| --- | --- | --- | --- | --- | --- | --- | --- | --- |
| Main | 26.91 | 15.51 | 10.97 | 41.03 | 1.02 | 68.26 | 19.84 | 25.89 |
| Repeated | 26.78 | 15.78 | 10.84 | 41.05 | 1.02 | 68.36 | 19.84 | 25.89 |

The fit over volume was repeated without an outer volume.

| Fit | B (GPa) | α volume (10⁻⁶/K) |
| --- | --- | --- |
| All volumes | 62.15 | 46.20 |
| Without the smallest | 61.72 | 46.42 |
| Without the largest | 63.06 | 44.83 |

| Value | Source | Arithmetic | Change |
| --- | --- | --- | --- |
| Volume expansion, first order (10⁻⁶/K) | supercell, mesh and strain | 41.05 − 41.03 | 0.02 |
| Volume expansion, first order (10⁻⁶/K) | the two theories | 46.20 − 41.03 | 5.17 |
| Volume expansion, quasi-harmonic over volume (10⁻⁶/K) | the two theories | 41.03 − 46.20 | −5.17 |
| Volume expansion, quasi-harmonic over volume (10⁻⁶/K) | the fit's range | 44.83 − 46.20 | −1.37 |
| Grüneisen parameter, αBV/Cv | supercell, mesh and strain | 1.02 − 1.02 | 0.00 |
| Grüneisen parameter, αBV/Cv | the two theories | 5.17 × 0.0249, which is BV/Cv in 10⁶ K | 0.13 |
| Cp (J/(K mol of atoms)) | supercell, mesh and strain | 19.84 − 19.84 | 0.00 |
| Cp (J/(K mol of atoms)) | the expansion's bar | 2 × 5.17/47.47 × 0.27, which is Cp − Cv; 47.47 is the sum of the principal expansions without their signs | 0.06 |
| Vibrational entropy (J/(K mol of atoms)) | supercell, mesh and strain | 25.89 − 25.89 | 0.00 |
| Static bulk modulus (GPa) | supercell, mesh and strain | 68.36 − 68.26 | 0.10 |
| Bulk modulus, quasi-harmonic over volume (GPa) | the fit's range | 63.06 − 62.15 | 0.91 |

A value's bar is the root of the sum of the squares of its changes, and at least one in the last place that is printed.

### The polymorph's values

| At 300 K | Value | Error bar | The bar covers | Spread among orderings |
| --- | --- | --- | --- | --- |
| Volume expansion, first order (10⁻⁶/K) | 40.4 | ±1.5 | supercell, mesh and strain; the two theories | 0.2 |
| Volume expansion, quasi-harmonic over volume (10⁻⁶/K) | 39.7 | ±1.8 | the two theories; the fit's range | 1.8 |
| Grüneisen parameter, αBV/Cv | 0.99 | ±0.04 | supercell, mesh and strain; the two theories | 0.01 |
| Cp (J/(K mol of atoms)) | 19.82 | ±0.02 | supercell, mesh and strain; the expansion's bar | 0.01 |
| Vibrational entropy (J/(K mol of atoms)) | 25.87 | ±0.01 | supercell, mesh and strain | 0.01 |
| Static bulk modulus (GPa) | 66.7 | ±0.1 | supercell, mesh and strain | 0.4 |
| Bulk modulus, quasi-harmonic over volume (GPa) | 64.7 | ±1.2 | the fit's range | 0.7 |
| Cp (J/(g K)) | 0.472 | ±0.001 | supercell, mesh and strain; the expansion's bar | 0.000 |
| Debye temperature of the hot limit, from the mean square frequency (K) | 789 | not calculated | nothing | 0 |

The linear expansion of ordering F2-12 at 300 K, to first order and in 10⁻⁶/K, is:

| Run | Along a | Along b | Along c | Least principal value | Middle | Greatest |
| --- | --- | --- | --- | --- | --- | --- |
| Main | 25.6 | 15.6 | 12.3 | −3.5 | 15.6 | 28.2 |
| Repeated with other settings | 25.9 | 15.4 | 11.0 | −3.6 | 15.4 | 27.9 |

As a test, six supercells were drawn from the harmonic phonons' own distribution of displacements, with zero-point motion. This is the rms force that the harmonic constants miss in them, as a share of the whole, at the first of 100, 300 and 600 K where it passes 40%. The test's supercell is smaller than the phonons', and has harmonic constants of its own. A large share need not shift an element's mean frequency much.

| T (K) | All atoms of ordering F2-12 | O | P | V | Cu | As | Ta |
| --- | --- | --- | --- | --- | --- | --- | --- |
| 600 | 39% | 39% | 24% | 27% | 53% | 26% | 30% |

| T (K) | All atoms of ordering F2-3 | O | P | V | Cu | As | Ta |
| --- | --- | --- | --- | --- | --- | --- | --- |
| 600 | 38% | 39% | 26% | 26% | 50% | 26% | 34% |

Each error bar is the weighted mean of the orderings' own. No bar covers anharmonicity beyond the quasi-harmonic level or the functional's error. For Cu in ordering F2-12 53% of the rms force isn't harmonic at 600 K, so that element's motion is rough from there. For Cu in ordering F2-3 50% of the rms force isn't harmonic at 600 K, so that element's motion is rough from there. No separate long-range electric term is added to the phonons, so the splitting of longitudinal from transverse optical modes is missing at Γ and rough near it. Values above room temperature assume that the phase survives.

## Thermal conductivity of the lattice of polymorph F2

The phonons here are calculated in the learned interatomic potential that was used for the structure search.

Phonons carry heat in two ways. Each mode travels as a particle until it is scattered, which gives κ = Σ c·v·v·τ/V from its heat capacity c, group velocity v and lifetime τ. Where branches lie closer together than their widths, heat also passes between them like a wave. That second part, the coherence, comes from the terms of the Green–Kubo formula that join two different branches at one wave vector, each weighted by a Lorentzian of their difference in frequency with the sum of their widths. It is negligible in simple crystals, but its share grows with temperature, and it can dominate in large or soft cells. Both need the modes' widths, and so the cubic part of the energy.

Polymorph F2 is an ensemble of orderings. The values are for ordering F2-12 (C2, 48 atoms) and ordering F2-3 (C2, 48 atoms), which stand for 91% and 7% of its weight at 300 K, each for itself and for any uncalculated orderings that are assigned to it. Its values are their averages with those weights, scaled to add up to one, at every temperature, and a spread is their weighted standard deviation. Each is a periodic ordering, so disorder within a crystal isn't included.

### Ordering F2-12

The structure (48 atoms in the primitive cell) is at rest in the potential, and its harmonic constants come from a supercell of 3408 atoms.

#### How anharmonic it is

Six supercells were drawn at each temperature from the harmonic phonons' own distribution of displacements, with zero-point motion and without modes under 0.3 THz. The measure is the rms of the force that the harmonic constants miss, over the rms of the whole force. The test's supercell is smaller than the phonons', and has harmonic constants of its own. Perturbation theory is taken here to be rough where that passes 0.4.

| T (K) | All atoms | O | P | V | Cu | As | Ta |
| --- | --- | --- | --- | --- | --- | --- | --- |
| 100 | 0.187 | 0.188 | 0.179 | 0.180 | 0.217 | 0.182 | 0.166 |
| 300 | 0.250 | 0.251 | 0.215 | 0.218 | 0.331 | 0.198 | 0.245 |
| 600 | 0.389 | 0.395 | 0.242 | 0.266 | 0.531 | 0.261 | 0.305 |

#### Third-order force constants

Each atom of the primitive cell was moved by ±0.03 Å along each axis, together with each atom within 5.18 Å of it, in a supercell of 192 atoms. That took 76,392 supercells. From the force F on a third atom, Φ = −[F(+,+) − F(+,−) − F(−,+) + F(−,−)]/(4h²), where h is the step. The constants were kept for the 44,526 ordered sets of three atoms, the first in the primitive cell, that all lie within that range of one another. They should not depend on the order of the three, and averaging over the orders changed them by 0.34%. They should also sum to zero over any one atom, since moving the whole crystal costs nothing. The cut-off breaks that rule slightly, and restoring it changed them by 0.52%.

#### Widths

A mode decays into two others, or merges with one, at a rate given by the golden rule, and its width is that rate over 2π. The sum runs over a mesh of 96 wave vectors, of which 36 are distinct, with tetrahedra for the conservation of energy. Natural isotopes add a width that doesn't depend on temperature. Widths here are full widths in THz, and a lifetime is τ = 1/(2π × width). These are the optical modes at Γ. The rule fails for a mode that is wider than its frequency, and overstates the isotopes' width in a flat branch. No separate long-range electric term is added to the phonons, so the splitting of longitudinal from transverse optical modes is missing at Γ and rough near it.

| Mode | THz | Width at 100 K | 300 K | 600 K | From isotopes | Lifetime at 300 K (ps) |
| --- | --- | --- | --- | --- | --- | --- |
| 4 | 1.37 | 0.0350 | 0.1270 | 0.2605 | 0.0000 | 1.25 |
| 5 | 1.52 | 0.0128 | 0.0459 | 0.0944 | 0.0002 | 3.45 |
| 6 | 1.71 | 0.0090 | 0.0340 | 0.0704 | 0.0002 | 4.66 |
| 7 | 1.72 | 0.0196 | 0.0710 | 0.1452 | 0.0004 | 2.23 |
| 8 | 1.83 | 0.0161 | 0.0593 | 0.1218 | 0.0004 | 2.66 |
| 9 | 1.87 | 0.0130 | 0.0482 | 0.0989 | 0.0003 | 3.28 |
| 10 | 1.93 | 0.0120 | 0.0455 | 0.0939 | 0.0003 | 3.48 |
| 11 | 2.02 | 0.0165 | 0.0614 | 0.1261 | 0.0004 | 2.57 |
| 12 | 2.13 | 0.0215 | 0.0800 | 0.1643 | 0.0010 | 1.96 |
| 13 | 2.16 | 0.0185 | 0.0677 | 0.1386 | 0.0005 | 2.33 |
| 14 | 2.16 | 0.0128 | 0.0477 | 0.0980 | 0.0013 | 3.25 |
| 15 | 2.21 | 0.0162 | 0.0583 | 0.1191 | 0.0024 | 2.63 |
| 16 | 2.24 | 0.0108 | 0.0401 | 0.0824 | 0.0008 | 3.89 |
| 17 | 2.34 | 0.0151 | 0.0547 | 0.1123 | 0.0014 | 2.83 |
| 18 | 2.34 | 0.0139 | 0.0520 | 0.1068 | 0.0011 | 3.00 |
| 19 | 2.40 | 0.0128 | 0.0468 | 0.0960 | 0.0011 | 3.32 |
| 20 | 2.44 | 0.0150 | 0.0582 | 0.1201 | 0.0012 | 2.68 |
| 21 | 2.59 | 0.0148 | 0.0541 | 0.1109 | 0.0010 | 2.89 |
| 22 | 2.60 | 0.0129 | 0.0505 | 0.1045 | 0.0017 | 3.05 |
| 23 | 2.69 | 0.0130 | 0.0466 | 0.0954 | 0.0017 | 3.29 |
| 24 | 2.72 | 0.0123 | 0.0480 | 0.1001 | 0.0009 | 3.25 |
| 25 | 2.76 | 0.0092 | 0.0371 | 0.0775 | 0.0012 | 4.16 |
| 26 | 2.78 | 0.0122 | 0.0442 | 0.0906 | 0.0013 | 3.50 |
| 27 | 2.85 | 0.0088 | 0.0339 | 0.0702 | 0.0008 | 4.58 |
| 28 | 2.92 | 0.0156 | 0.0608 | 0.1258 | 0.0009 | 2.58 |
| 29 | 2.99 | 0.0139 | 0.0521 | 0.1072 | 0.0008 | 3.01 |
| 30 | 3.04 | 0.0146 | 0.0557 | 0.1150 | 0.0015 | 2.78 |
| 31 | 3.07 | 0.0143 | 0.0580 | 0.1215 | 0.0013 | 2.68 |
| 32 | 3.12 | 0.0241 | 0.0877 | 0.1806 | 0.0024 | 1.77 |
| 33 | 3.16 | 0.0165 | 0.0621 | 0.1283 | 0.0019 | 2.49 |
| 34 | 3.16 | 0.0167 | 0.0610 | 0.1256 | 0.0048 | 2.42 |
| 35 | 3.23 | 0.0080 | 0.0305 | 0.0633 | 0.0018 | 4.93 |
| 36 | 3.26 | 0.0140 | 0.0544 | 0.1130 | 0.0009 | 2.87 |
| 37 | 3.33 | 0.0191 | 0.0694 | 0.1422 | 0.0018 | 2.23 |
| 38 | 3.34 | 0.0196 | 0.0721 | 0.1482 | 0.0007 | 2.19 |
| 39 | 3.35 | 0.0133 | 0.0494 | 0.1018 | 0.0016 | 3.13 |
| 40 | 3.55 | 0.0217 | 0.0762 | 0.1570 | 0.0026 | 2.02 |
| 41 | 3.58 | 0.0175 | 0.0590 | 0.1200 | 0.0027 | 2.58 |
| 42 | 3.60 | 0.0249 | 0.0844 | 0.1722 | 0.0017 | 1.85 |
| 43 | 3.66 | 0.0148 | 0.0526 | 0.1078 | 0.0020 | 2.91 |
| 44 | 3.69 | 0.0201 | 0.0650 | 0.1316 | 0.0031 | 2.34 |
| 45 | 3.76 | 0.0350 | 0.1247 | 0.2555 | 0.0013 | 1.26 |
| 46 | 3.80 | 0.0221 | 0.0698 | 0.1410 | 0.0036 | 2.17 |
| 47 | 3.83 | 0.0261 | 0.0849 | 0.1726 | 0.0038 | 1.79 |
| 48 | 3.84 | 0.0324 | 0.1114 | 0.2275 | 0.0015 | 1.41 |
| 49 | 3.90 | 0.0248 | 0.0868 | 0.1779 | 0.0017 | 1.80 |
| 50 | 3.92 | 0.0347 | 0.1163 | 0.2369 | 0.0010 | 1.36 |
| 51 | 4.05 | 0.0449 | 0.1444 | 0.2935 | 0.0012 | 1.09 |
| 52 | 4.15 | 0.0262 | 0.0918 | 0.1888 | 0.0011 | 1.71 |
| 53 | 4.18 | 0.1040 | 0.3352 | 0.6812 | 0.0003 | 0.474 |
| 54 | 4.24 | 0.0473 | 0.1568 | 0.3215 | 0.0005 | 1.01 |
| 55 | 4.43 | 0.0531 | 0.1788 | 0.3672 | 0.0007 | 0.886 |
| 56 | 4.48 | 0.0519 | 0.1692 | 0.3453 | 0.0012 | 0.934 |
| 57 | 4.48 | 0.0809 | 0.2574 | 0.5226 | 0.0009 | 0.616 |
| 58 | 4.75 | 0.0733 | 0.2474 | 0.5078 | 0.0006 | 0.642 |
| 59 | 4.76 | 0.0596 | 0.2137 | 0.4426 | 0.0003 | 0.744 |
| 60 | 4.96 | 0.0648 | 0.2228 | 0.4582 | 0.0004 | 0.713 |
| 61 | 5.00 | 0.0581 | 0.1974 | 0.4064 | 0.0009 | 0.803 |
| 62 | 5.02 | 0.0786 | 0.2635 | 0.5409 | 0.0004 | 0.603 |
| 63 | 5.12 | 0.0556 | 0.1799 | 0.3663 | 0.0006 | 0.882 |
| 64 | 5.16 | 0.1141 | 0.3850 | 0.7893 | 0.0003 | 0.413 |
| 65 | 5.50 | 0.0845 | 0.2604 | 0.5264 | 0.0006 | 0.610 |
| 66 | 5.74 | 0.0810 | 0.2559 | 0.5200 | 0.0003 | 0.621 |
| 67 | 6.13 | 0.0893 | 0.3048 | 0.6311 | 0.0000 | 0.522 |
| 68 | 6.26 | 0.0804 | 0.2515 | 0.5116 | 0.0011 | 0.630 |
| 69 | 6.31 | 0.1084 | 0.3432 | 0.7034 | 0.0004 | 0.463 |
| 70 | 6.65 | 0.0928 | 0.3208 | 0.6675 | 0.0005 | 0.495 |
| 71 | 6.71 | 0.0973 | 0.3036 | 0.6181 | 0.0010 | 0.523 |
| 72 | 6.86 | 0.0982 | 0.3369 | 0.7020 | 0.0007 | 0.472 |
| 73 | 7.03 | 0.0768 | 0.2808 | 0.5901 | 0.0006 | 0.566 |
| 74 | 7.14 | 0.0897 | 0.2853 | 0.5846 | 0.0003 | 0.557 |
| 75 | 7.45 | 0.1103 | 0.3492 | 0.7150 | 0.0015 | 0.454 |
| 76 | 7.69 | 0.0802 | 0.2871 | 0.6048 | 0.0003 | 0.554 |
| 77 | 7.78 | 0.0735 | 0.2461 | 0.5151 | 0.0005 | 0.645 |
| 78 | 7.79 | 0.0942 | 0.3111 | 0.6448 | 0.0007 | 0.510 |
| 79 | 7.88 | 0.0792 | 0.2759 | 0.5812 | 0.0003 | 0.576 |
| 80 | 7.90 | 0.0870 | 0.2912 | 0.6146 | 0.0007 | 0.545 |
| 81 | 7.90 | 0.0854 | 0.2831 | 0.5939 | 0.0008 | 0.561 |
| 82 | 8.02 | 0.0864 | 0.2660 | 0.5447 | 0.0006 | 0.597 |
| 83 | 8.25 | 0.0842 | 0.2954 | 0.6260 | 0.0010 | 0.537 |
| 84 | 8.55 | 0.1032 | 0.3398 | 0.7052 | 0.0011 | 0.467 |
| 85 | 9.30 | 0.0859 | 0.3091 | 0.6544 | 0.0013 | 0.513 |
| 86 | 9.41 | 0.1159 | 0.3561 | 0.7370 | 0.0022 | 0.444 |
| 87 | 9.41 | 0.0800 | 0.2551 | 0.5390 | 0.0015 | 0.620 |
| 88 | 9.65 | 0.1200 | 0.3590 | 0.7369 | 0.0045 | 0.438 |
| 89 | 9.72 | 0.1035 | 0.3306 | 0.6902 | 0.0000 | 0.481 |
| 90 | 9.79 | 0.0938 | 0.3297 | 0.7018 | 0.0011 | 0.481 |
| 91 | 9.91 | 0.0767 | 0.2428 | 0.5054 | 0.0013 | 0.652 |
| 92 | 10.14 | 0.0845 | 0.2787 | 0.5859 | 0.0031 | 0.565 |
| 93 | 10.58 | 0.1160 | 0.3833 | 0.8116 | 0.0015 | 0.414 |
| 94 | 10.61 | 0.1655 | 0.4766 | 0.9697 | 0.0019 | 0.333 |
| 95 | 10.96 | 0.1817 | 0.5229 | 1.0681 | 0.0000 | 0.304 |
| 96 | 12.50 | 0.1506 | 0.4415 | 0.9322 | 0.0032 | 0.358 |
| 97 | 12.94 | 0.2154 | 0.5346 | 1.0625 | 0.0015 | 0.297 |
| 98 | 13.04 | 0.1325 | 0.3346 | 0.6630 | 0.0017 | 0.473 |
| 99 | 13.13 | 0.1076 | 0.2846 | 0.5684 | 0.0018 | 0.556 |
| 100 | 13.29 | 0.1740 | 0.4289 | 0.8577 | 0.0017 | 0.370 |
| 101 | 13.57 | 0.1835 | 0.4271 | 0.8378 | 0.0007 | 0.372 |
| 102 | 13.59 | 0.1481 | 0.3684 | 0.7363 | 0.0000 | 0.432 |
| 103 | 13.73 | 0.1168 | 0.2928 | 0.5892 | 0.0018 | 0.540 |
| 104 | 13.93 | 0.1165 | 0.2986 | 0.6046 | 0.0030 | 0.528 |
| 105 | 13.96 | 0.1889 | 0.4437 | 0.8835 | 0.0025 | 0.357 |
| 106 | 14.08 | 0.2081 | 0.4865 | 0.9674 | 0.0038 | 0.325 |
| 107 | 14.28 | 0.1240 | 0.2979 | 0.5941 | 0.0014 | 0.532 |
| 108 | 14.30 | 0.2263 | 0.4962 | 0.9769 | 0.0012 | 0.320 |
| 109 | 14.50 | 0.3064 | 0.6434 | 1.2432 | 0.0033 | 0.246 |
| 110 | 14.74 | 0.2005 | 0.4755 | 0.9625 | 0.0031 | 0.333 |
| 111 | 15.06 | 0.1270 | 0.3239 | 0.6810 | 0.0054 | 0.483 |
| 112 | 15.13 | 0.3349 | 0.6801 | 1.3106 | 0.0021 | 0.233 |
| 113 | 15.33 | 0.2573 | 0.5411 | 1.0453 | 0.0046 | 0.292 |
| 114 | 15.37 | 0.2012 | 0.4618 | 0.9085 | 0.0062 | 0.340 |
| 115 | 15.51 | 0.1826 | 0.4158 | 0.8243 | 0.0089 | 0.375 |
| 116 | 15.54 | 0.2698 | 0.5649 | 1.0966 | 0.0037 | 0.280 |
| 117 | 15.78 | 0.1771 | 0.3927 | 0.7687 | 0.0085 | 0.397 |
| 118 | 17.49 | 0.1401 | 0.3601 | 0.7869 | 0.0000 | 0.442 |
| 119 | 17.53 | 0.1877 | 0.3374 | 0.6217 | 0.0836 | 0.378 |
| 120 | 18.04 | 0.3180 | 0.5878 | 1.1279 | 0.0556 | 0.247 |
| 121 | 21.51 | 0.1454 | 0.2493 | 0.4533 | 0.0000 | 0.638 |
| 122 | 21.82 | 0.1228 | 0.2043 | 0.3685 | 0.0493 | 0.628 |
| 123 | 21.99 | 0.1109 | 0.1940 | 0.3551 | 0.0589 | 0.629 |
| 124 | 22.11 | 0.1480 | 0.2385 | 0.4249 | 0.0000 | 0.667 |
| 125 | 22.96 | 0.1586 | 0.2518 | 0.4453 | 0.0186 | 0.589 |
| 126 | 23.25 | 0.2245 | 0.3287 | 0.5661 | 0.0852 | 0.385 |
| 127 | 23.49 | 0.1265 | 0.1881 | 0.3256 | 0.0385 | 0.702 |
| 128 | 23.77 | 0.2241 | 0.3178 | 0.5407 | 0.0008 | 0.499 |
| 129 | 23.92 | 0.1560 | 0.2234 | 0.3819 | 0.0000 | 0.712 |
| 130 | 24.00 | 0.0758 | 0.1128 | 0.1947 | 0.0109 | 1.29 |
| 131 | 24.30 | 0.1802 | 0.2502 | 0.4218 | 0.0075 | 0.618 |
| 132 | 24.50 | 0.0683 | 0.1012 | 0.1740 | 0.0245 | 1.27 |
| 133 | 24.67 | 0.1203 | 0.1727 | 0.2936 | 0.0094 | 0.874 |
| 134 | 24.71 | 0.1441 | 0.2399 | 0.4246 | 0.1355 | 0.424 |
| 135 | 24.78 | 0.2235 | 0.3086 | 0.5182 | 0.0507 | 0.443 |
| 136 | 24.84 | 0.2236 | 0.3065 | 0.5134 | 0.0614 | 0.433 |
| 137 | 24.86 | 0.1269 | 0.1743 | 0.2922 | 0.1180 | 0.544 |
| 138 | 25.09 | 0.0912 | 0.1271 | 0.2139 | 0.0033 | 1.22 |
| 139 | 25.39 | 0.1141 | 0.1582 | 0.2653 | 0.0301 | 0.845 |
| 140 | 25.49 | 0.1709 | 0.2342 | 0.3912 | 0.0106 | 0.650 |
| 141 | 28.26 | 0.5458 | 0.7501 | 1.2467 | 0.0672 | 0.195 |
| 142 | 29.62 | 0.0174 | 0.0331 | 0.0604 | 0.1038 | 1.16 |
| 143 | 30.27 | 0.1169 | 0.1827 | 0.3163 | 0.0000 | 0.871 |
| 144 | 31.77 | 0.4361 | 0.5496 | 0.8645 | 0.0000 | 0.290 |

Over the whole mesh at 300 K, with the branches numbered by frequency and the means weighted by heat capacity:

| Branch | Mean THz | Heat capacity (kJ/(m³ K)) | Mean speed (km/s) | Mean width (THz) | Particle conductivity (mW/(m K)) |
| --- | --- | --- | --- | --- | --- |
| 1 | 1.01 | 23.9 | 1.580 | 0.0248 | 214.7 |
| 2 | 1.17 | 23.9 | 1.558 | 0.0269 | 202.5 |
| 3 | 1.42 | 23.8 | 1.118 | 0.0381 | 143.4 |
| 4 | 1.56 | 24.1 | 0.906 | 0.0456 | 36.8 |
| 5 | 1.66 | 24.1 | 0.754 | 0.0468 | 45.7 |
| 6 | 1.74 | 24.0 | 0.548 | 0.0514 | 10.2 |
| 7 | 1.81 | 24.0 | 0.450 | 0.0463 | 7.7 |
| 8 | 1.88 | 24.0 | 0.483 | 0.0492 | 14.5 |
| 9 | 1.96 | 24.0 | 0.277 | 0.0497 | 2.4 |
| 10 | 2.02 | 24.0 | 0.356 | 0.0523 | 4.5 |
| 11 | 2.09 | 24.0 | 0.264 | 0.0504 | 2.6 |
| 12 | 2.14 | 24.0 | 0.221 | 0.0533 | 1.8 |
| 13 | 2.18 | 24.0 | 0.192 | 0.0518 | 1.4 |
| 14 | 2.23 | 23.9 | 0.264 | 0.0572 | 2.2 |
| 15 | 2.27 | 23.9 | 0.259 | 0.0549 | 2.7 |
| 16 | 2.31 | 23.9 | 0.272 | 0.0565 | 2.1 |
| 17 | 2.36 | 23.9 | 0.258 | 0.0553 | 2.2 |
| 18 | 2.41 | 23.9 | 0.332 | 0.0527 | 4.5 |
| 19 | 2.45 | 23.9 | 0.261 | 0.0527 | 3.6 |
| 20 | 2.49 | 23.9 | 0.204 | 0.0503 | 1.4 |
| 21 | 2.54 | 23.9 | 0.274 | 0.0544 | 2.3 |
| 22 | 2.58 | 23.9 | 0.189 | 0.0517 | 1.3 |
| 23 | 2.63 | 23.8 | 0.173 | 0.0527 | 1.0 |
| 24 | 2.67 | 23.8 | 0.209 | 0.0530 | 1.5 |
| 25 | 2.71 | 23.8 | 0.260 | 0.0534 | 2.3 |
| 26 | 2.75 | 23.8 | 0.267 | 0.0535 | 2.5 |
| 27 | 2.80 | 23.8 | 0.280 | 0.0531 | 2.7 |
| 28 | 2.85 | 23.8 | 0.267 | 0.0555 | 2.8 |
| 29 | 2.90 | 23.8 | 0.299 | 0.0564 | 2.6 |
| 30 | 2.96 | 23.8 | 0.271 | 0.0602 | 2.1 |
| 31 | 3.03 | 23.7 | 0.223 | 0.0583 | 1.4 |
| 32 | 3.08 | 23.7 | 0.228 | 0.0607 | 1.6 |
| 33 | 3.12 | 23.7 | 0.191 | 0.0615 | 1.0 |
| 34 | 3.16 | 23.7 | 0.223 | 0.0627 | 1.8 |
| 35 | 3.20 | 23.7 | 0.212 | 0.0658 | 1.1 |
| 36 | 3.25 | 23.7 | 0.226 | 0.0617 | 1.4 |
| 37 | 3.30 | 23.6 | 0.269 | 0.0671 | 1.8 |
| 38 | 3.35 | 23.6 | 0.306 | 0.0690 | 2.3 |
| 39 | 3.41 | 23.6 | 0.311 | 0.0697 | 2.4 |
| 40 | 3.47 | 23.6 | 0.336 | 0.0721 | 2.5 |
| 41 | 3.52 | 23.6 | 0.285 | 0.0707 | 1.8 |
| 42 | 3.57 | 23.6 | 0.300 | 0.0757 | 2.0 |
| 43 | 3.63 | 23.5 | 0.265 | 0.0756 | 1.6 |
| 44 | 3.68 | 23.5 | 0.251 | 0.0779 | 1.5 |
| 45 | 3.73 | 23.5 | 0.279 | 0.0801 | 1.6 |
| 46 | 3.78 | 23.5 | 0.281 | 0.0861 | 1.5 |
| 47 | 3.83 | 23.5 | 0.281 | 0.0962 | 1.5 |
| 48 | 3.89 | 23.4 | 0.274 | 0.1010 | 1.1 |
| 49 | 3.94 | 23.4 | 0.312 | 0.1048 | 1.5 |
| 50 | 4.01 | 23.4 | 0.252 | 0.1151 | 0.9 |
| 51 | 4.08 | 23.4 | 0.337 | 0.1236 | 1.5 |
| 52 | 4.14 | 23.3 | 0.338 | 0.1348 | 1.4 |
| 53 | 4.24 | 23.3 | 0.448 | 0.1661 | 2.0 |
| 54 | 4.32 | 23.3 | 0.466 | 0.1666 | 2.3 |
| 55 | 4.42 | 23.2 | 0.459 | 0.1940 | 1.6 |
| 56 | 4.50 | 23.2 | 0.401 | 0.2075 | 1.3 |
| 57 | 4.58 | 23.1 | 0.443 | 0.2281 | 1.4 |
| 58 | 4.68 | 23.1 | 0.474 | 0.2219 | 1.6 |
| 59 | 4.77 | 23.1 | 0.501 | 0.2260 | 1.8 |
| 60 | 4.89 | 23.0 | 0.587 | 0.2394 | 2.2 |
| 61 | 4.99 | 23.0 | 0.414 | 0.2459 | 1.2 |
| 62 | 5.13 | 22.9 | 0.478 | 0.2537 | 1.5 |
| 63 | 5.24 | 22.8 | 0.489 | 0.2660 | 1.4 |
| 64 | 5.40 | 22.7 | 0.535 | 0.2693 | 1.9 |
| 65 | 5.58 | 22.7 | 0.605 | 0.2865 | 2.1 |
| 66 | 5.76 | 22.6 | 0.776 | 0.2819 | 3.1 |
| 67 | 5.94 | 22.5 | 0.830 | 0.2964 | 3.6 |
| 68 | 6.26 | 22.3 | 0.395 | 0.2984 | 0.8 |
| 69 | 6.47 | 22.2 | 0.524 | 0.2750 | 1.4 |
| 70 | 6.63 | 22.1 | 0.462 | 0.3011 | 1.0 |
| 71 | 6.80 | 21.9 | 0.524 | 0.2842 | 1.3 |
| 72 | 6.96 | 21.9 | 0.509 | 0.2809 | 1.3 |
| 73 | 7.08 | 21.8 | 0.561 | 0.2767 | 1.5 |
| 74 | 7.26 | 21.7 | 0.439 | 0.2822 | 0.9 |
| 75 | 7.39 | 21.6 | 0.453 | 0.2827 | 1.1 |
| 76 | 7.50 | 21.5 | 0.376 | 0.3044 | 0.7 |
| 77 | 7.62 | 21.4 | 0.470 | 0.2875 | 1.2 |
| 78 | 7.75 | 21.3 | 0.476 | 0.2688 | 1.2 |
| 79 | 7.93 | 21.2 | 0.476 | 0.2899 | 1.1 |
| 80 | 8.05 | 21.1 | 0.447 | 0.3013 | 0.9 |
| 81 | 8.18 | 21.0 | 0.543 | 0.3151 | 1.4 |
| 82 | 8.29 | 20.9 | 0.420 | 0.3284 | 0.8 |
| 83 | 8.42 | 20.9 | 0.477 | 0.3313 | 1.0 |
| 84 | 8.61 | 20.7 | 0.540 | 0.3029 | 1.4 |
| 85 | 9.12 | 20.3 | 0.558 | 0.3030 | 1.3 |
| 86 | 9.25 | 20.2 | 0.439 | 0.2928 | 0.9 |
| 87 | 9.38 | 20.1 | 0.427 | 0.3296 | 0.8 |
| 88 | 9.53 | 20.0 | 0.424 | 0.3420 | 0.9 |
| 89 | 9.66 | 19.9 | 0.257 | 0.3411 | 0.3 |
| 90 | 9.84 | 19.8 | 0.282 | 0.3471 | 0.3 |
| 91 | 9.98 | 19.7 | 0.299 | 0.3081 | 0.4 |
| 92 | 10.20 | 19.5 | 0.468 | 0.3392 | 0.8 |
| 93 | 10.52 | 19.2 | 0.383 | 0.4075 | 0.4 |
| 94 | 10.63 | 19.1 | 0.418 | 0.4181 | 0.6 |
| 95 | 10.81 | 19.0 | 0.363 | 0.4202 | 0.4 |
| 96 | 12.48 | 17.5 | 0.346 | 0.4997 | 0.3 |
| 97 | 12.68 | 17.4 | 0.389 | 0.5370 | 0.4 |
| 98 | 12.93 | 17.1 | 0.501 | 0.3858 | 0.7 |
| 99 | 13.07 | 17.0 | 0.502 | 0.3636 | 0.8 |
| 100 | 13.27 | 16.8 | 0.556 | 0.3786 | 0.9 |
| 101 | 13.45 | 16.7 | 0.589 | 0.3740 | 1.0 |
| 102 | 13.70 | 16.5 | 0.410 | 0.3890 | 0.5 |
| 103 | 13.86 | 16.3 | 0.244 | 0.3936 | 0.2 |
| 104 | 13.98 | 16.2 | 0.315 | 0.4001 | 0.3 |
| 105 | 14.09 | 16.1 | 0.295 | 0.4288 | 0.2 |
| 106 | 14.26 | 16.0 | 0.500 | 0.4431 | 0.6 |
| 107 | 14.41 | 15.8 | 0.532 | 0.4441 | 0.7 |
| 108 | 14.53 | 15.7 | 0.512 | 0.4863 | 0.6 |
| 109 | 14.64 | 15.6 | 0.459 | 0.4933 | 0.4 |
| 110 | 14.80 | 15.5 | 0.518 | 0.4773 | 0.5 |
| 111 | 15.01 | 15.3 | 0.449 | 0.5380 | 0.4 |
| 112 | 15.16 | 15.2 | 0.464 | 0.5511 | 0.4 |
| 113 | 15.28 | 15.0 | 0.238 | 0.5108 | 0.1 |
| 114 | 15.38 | 15.0 | 0.287 | 0.5499 | 0.2 |
| 115 | 15.51 | 14.8 | 0.373 | 0.5029 | 0.3 |
| 116 | 15.61 | 14.7 | 0.398 | 0.4648 | 0.4 |
| 117 | 15.85 | 14.5 | 0.414 | 0.4108 | 0.4 |
| 118 | 17.53 | 13.1 | 0.089 | 0.4120 | 0.0 |
| 119 | 17.62 | 13.0 | 0.170 | 0.4483 | 0.1 |
| 120 | 18.05 | 12.6 | 0.170 | 0.5450 | 0.0 |
| 121 | 21.64 | 9.7 | 0.368 | 0.2616 | 0.3 |
| 122 | 21.84 | 9.5 | 0.170 | 0.2640 | 0.1 |
| 123 | 22.03 | 9.4 | 0.195 | 0.2425 | 0.1 |
| 124 | 22.20 | 9.3 | 0.313 | 0.2241 | 0.3 |
| 125 | 23.00 | 8.7 | 0.440 | 0.2380 | 0.5 |
| 126 | 23.26 | 8.5 | 0.184 | 0.3041 | 0.1 |
| 127 | 23.51 | 8.3 | 0.302 | 0.2291 | 0.2 |
| 128 | 23.82 | 8.1 | 0.150 | 0.4951 | 0.0 |
| 129 | 23.97 | 8.0 | 0.126 | 0.3145 | 0.0 |
| 130 | 24.13 | 7.9 | 0.245 | 0.1887 | 0.2 |
| 131 | 24.36 | 7.8 | 0.191 | 0.2466 | 0.1 |
| 132 | 24.53 | 7.7 | 0.388 | 0.1484 | 0.6 |
| 133 | 24.69 | 7.6 | 0.048 | 0.3146 | 0.0 |
| 134 | 24.71 | 7.5 | 0.111 | 0.3137 | 0.0 |
| 135 | 24.77 | 7.5 | 0.147 | 0.2659 | 0.0 |
| 136 | 24.86 | 7.5 | 0.129 | 0.3065 | 0.0 |
| 137 | 24.92 | 7.4 | 0.215 | 0.3292 | 0.1 |
| 138 | 25.23 | 7.2 | 0.463 | 0.1859 | 0.6 |
| 139 | 25.42 | 7.1 | 0.168 | 0.2715 | 0.1 |
| 140 | 25.56 | 7.0 | 0.345 | 0.2406 | 0.3 |
| 141 | 28.27 | 5.5 | 0.034 | 1.4279 | 0.0 |
| 142 | 29.66 | 4.8 | 0.346 | 0.0882 | 0.8 |
| 143 | 30.35 | 4.5 | 0.207 | 0.2535 | 0.1 |
| 144 | 31.85 | 3.9 | 0.276 | 0.4576 | 0.0 |

The heat capacity comes to 2.73 MJ/(m³ K), and the last column to 0.833 W/(m K). The mean mode moves at 0.40 km/s and has a width of 0.21 THz, against a mean spacing between branches of 31.98/144 = 0.22 THz. Weighted by the particle conductivity, the median speed is 1.81 km/s, the median lifetime 7.2 ps and the median mean free path 14 nm.

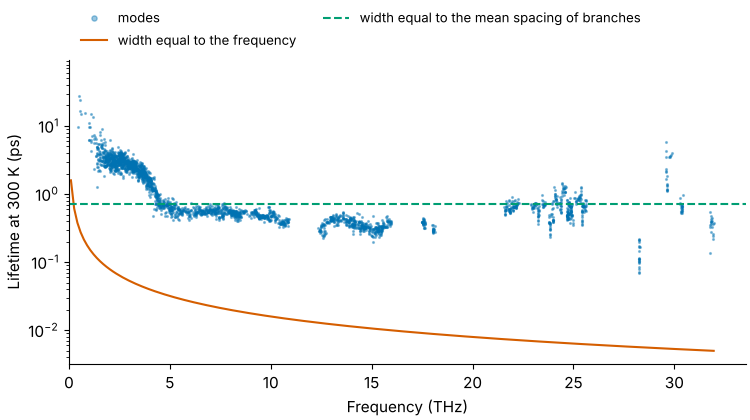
The lifetimes at 300 K of 2,500 modes of ordering F2-12, picked at random from the mesh's distinct wave vectors. Modes below the dashed line overlap their neighbours, as do some above it where branches crowd. Below the solid line a mode would hardly oscillate, and none of those drawn lies there.

#### The conductivity

Conductivities are in W/(m K). x, y and z are the Cartesian axes in which the conventional cell's unit vectors are a = (1.000, 0.000, −0.011), b = (0.000, 1.000, 0.000), c = (−0.463, 0.000, 0.886).

| T (K) | xx | yy | zz | yz | xz | xy | Mean as particles | Mean between branches | Mean in total | Width ÷ frequency, capped at 100%, mean by heat capacity |
| --- | --- | --- | --- | --- | --- | --- | --- | --- | --- | --- |
| 50 | 6.162 | 7.591 | 8.440 | 0.000 | 0.892 | 0.000 | 7.326 | 0.072 | 7.398 | 0.3% |
| 100 | 2.491 | 3.021 | 3.530 | 0.000 | 0.411 | 0.000 | 2.780 | 0.234 | 3.014 | 0.8% |
| 150 | 1.721 | 2.077 | 2.484 | 0.000 | 0.306 | 0.000 | 1.737 | 0.356 | 2.094 | 1.4% |
| 200 | 1.399 | 1.689 | 2.046 | 0.000 | 0.264 | 0.000 | 1.271 | 0.440 | 1.711 | 1.9% |
| 300 | 1.116 | 1.352 | 1.658 | 0.000 | 0.228 | 0.000 | 0.833 | 0.542 | 1.375 | 2.9% |
| 400 | 0.986 | 1.200 | 1.478 | 0.000 | 0.209 | 0.000 | 0.623 | 0.598 | 1.221 | 3.9% |
| 500 | 0.911 | 1.113 | 1.372 | 0.000 | 0.197 | 0.000 | 0.498 | 0.634 | 1.132 | 4.8% |
| 600 | 0.862 | 1.056 | 1.301 | 0.000 | 0.188 | 0.000 | 0.415 | 0.658 | 1.073 | 5.7% |
| 750 | 0.814 | 1.001 | 1.231 | 0.000 | 0.178 | 0.000 | 0.333 | 0.682 | 1.015 | 7.1% |
| 900 | 0.784 | 0.965 | 1.183 | 0.000 | 0.170 | 0.000 | 0.278 | 0.699 | 0.977 | 8.5% |

At 300 K the principal values are 1.03, 1.35 and 1.74, and the terms between branches give 39% of the mean. From 300 to 600 K the mean goes as T to the power −0.36, where particles with a classical heat capacity would give −1. The value at 50 K hangs on few modes, and is the least sure.

With the heat capacity C, the mean conductivity gives the diffusivity κ/C, which sets how fast a change of temperature spreads, and the effusivity √(κC), which sets how much heat a surface takes up.

| T (K) | κ (W/(m K)) | C (MJ/(m³ K)) | Diffusivity (mm²/s) | Effusivity (W √s/(m² K)) |
| --- | --- | --- | --- | --- |
| 100 | 3.01 | 1.55 | 1.95 | 2160 |
| 300 | 1.38 | 2.73 | 0.503 | 1940 |
| 600 | 1.07 | 3.22 | 0.333 | 1860 |

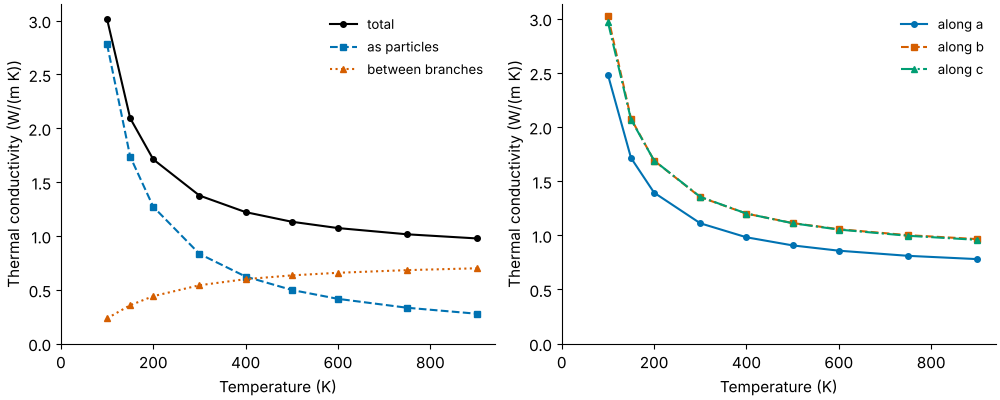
The lattice's thermal conductivity of ordering F2-12, from the first run (on a mesh, with Lorentzian lines), as the mean over directions with its two parts (left), and in total along the conventional cell's axes (right).

#### Which phonons carry it

| Frequency (THz) | Particle conductivity at 300 K (mW/(m K)) |
| --- | --- |
| 0.00 to 1.60 | 619.7 |
| 1.60 to 3.20 | 114.4 |
| 3.20 to 4.79 | 40.3 |
| 4.79 to 6.39 | 18.5 |
| 6.39 to 7.99 | 12.7 |
| 7.99 to 9.59 | 9.3 |
| 9.59 to 11.18 | 3.3 |
| 11.18 to 12.78 | 0.6 |
| 12.78 to 14.38 | 5.6 |
| 14.38 to 15.98 | 4.1 |
| 15.98 to 17.57 | 0.0 |
| 17.57 to 19.17 | 0.1 |
| 19.17 to 20.77 | 0.0 |
| 20.77 to 22.37 | 0.8 |
| 22.37 to 23.96 | 0.8 |
| 23.96 to 25.56 | 1.8 |
| 25.56 to 27.16 | 0.3 |
| 27.16 to 28.76 | 0.0 |
| 28.76 to 30.35 | 0.8 |
| 30.35 to 31.95 | 0.1 |

| Mean free path up to (nm) | Share of the particle conductivity |
| --- | --- |
| 0.12 | 0.2% |
| 0.24 | 1.6% |
| 0.48 | 5.9% |
| 0.96 | 12.4% |
| 1.9 | 18.1% |
| 3.9 | 24.3% |
| 7.7 | 32.0% |
| 15 | 53.0% |
| 31 | 72.6% |
| 62 | 94.7% |

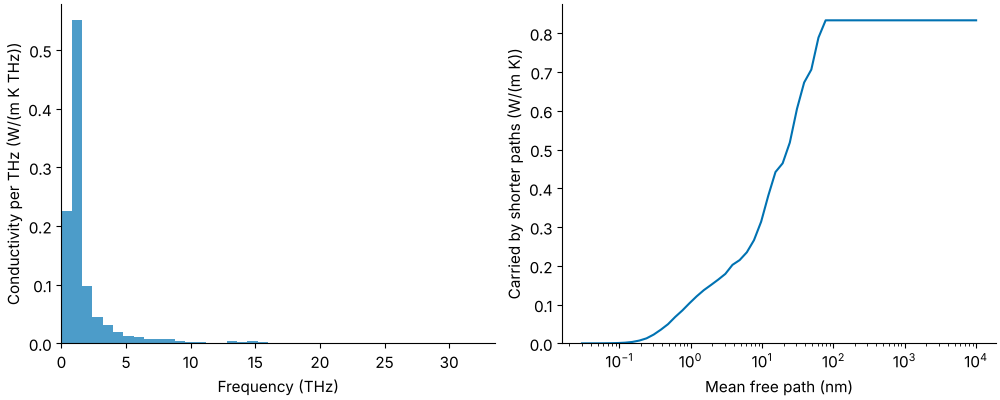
Which phonons of ordering F2-12 carry the particle part of the conductivity at 300 K, by frequency (left) and accumulated over mean free path (right). Half of it comes from under 1.2 THz, and half from paths shorter than 14 nm.

Walls a distance L apart add a rate of about v/L to each mode. This is the mean conductivity with them, taking the terms between branches as unchanged, beside that of an isotopically pure crystal.

| T (K) | Large crystal | L = 10 nm | L = 30 nm | L = 100 nm | L = 1,000 nm | No isotopes |
| --- | --- | --- | --- | --- | --- | --- |
| 100 | 3.01 | 0.886 | 1.34 | 1.96 | 2.81 | 3.05 |
| 300 | 1.38 | 0.933 | 1.10 | 1.24 | 1.36 | 1.38 |
| 600 | 1.07 | 0.910 | 0.984 | 1.04 | 1.07 | 1.08 |

#### Convergence

At 300 K, as means over directions in W/(m K):

| Run | Wave vectors | Range of the constants (Å) | As particles | Between branches | Total |
| --- | --- | --- | --- | --- | --- |
| Main | 96 | 5.18 | 0.833 | 0.542 | 1.375 |
| Coarser mesh | 36 | 5.18 | 0.715 | 0.542 | 1.257 |
| Coarser mesh and shorter range | 36 | 4.24 | 0.661 | 0.546 | 1.207 |

The runs' differences give an error bar on the mean at 300 K. Where the finer mesh gives more, what a mesh misses is taken to go as its spacing.

| Source | Arithmetic | Change (W/(m K)) |
| --- | --- | --- |
| Mesh, carried on to an endless one | (1.375 − 1.257)/(∛(96/36) − 1) | 0.305 |
| Range of the constants | 1.207 − 1.257 | −0.050 |

The root of the sum of their squares is 0.309 W/(m K).

A finite mesh misses the longest sound waves, and relaxation times treat collisions that keep the crystal momentum as if they resisted the flow. Both tend to make the value too low, and leaving out four-phonon scattering and defects makes it too high.

### Ordering F2-3

The structure (48 atoms in the primitive cell) is at rest in the potential, and its harmonic constants come from a supercell of 3408 atoms.

#### How anharmonic it is

Six supercells were drawn at each temperature from the harmonic phonons' own distribution of displacements, with zero-point motion and without modes under 0.3 THz. The measure is the rms of the force that the harmonic constants miss, over the rms of the whole force. The test's supercell is smaller than the phonons', and has harmonic constants of its own. Perturbation theory is taken here to be rough where that passes 0.4.

| T (K) | All atoms | O | P | V | Cu | As | Ta |
| --- | --- | --- | --- | --- | --- | --- | --- |
| 100 | 0.190 | 0.188 | 0.193 | 0.163 | 0.230 | 0.190 | 0.153 |
| 300 | 0.248 | 0.248 | 0.200 | 0.194 | 0.333 | 0.214 | 0.220 |
| 600 | 0.377 | 0.387 | 0.255 | 0.264 | 0.504 | 0.258 | 0.338 |

#### Third-order force constants

Each atom of the primitive cell was moved by ±0.03 Å along each axis, together with each atom within 5.10 Å of it, in a supercell of 192 atoms. That took 74,304 supercells. From the force F on a third atom, Φ = −[F(+,+) − F(+,−) − F(−,+) + F(−,−)]/(4h²), where h is the step. The constants were kept for the 42,336 ordered sets of three atoms, the first in the primitive cell, that all lie within that range of one another. They should not depend on the order of the three, and averaging over the orders changed them by 0.38%. They should also sum to zero over any one atom, since moving the whole crystal costs nothing. The cut-off breaks that rule slightly, and restoring it changed them by 0.54%.

#### Widths

A mode decays into two others, or merges with one, at a rate given by the golden rule, and its width is that rate over 2π. The sum runs over a mesh of 96 wave vectors, of which 36 are distinct, with tetrahedra for the conservation of energy. Natural isotopes add a width that doesn't depend on temperature. Widths here are full widths in THz, and a lifetime is τ = 1/(2π × width). These are the optical modes at Γ. The rule fails for a mode that is wider than its frequency, and overstates the isotopes' width in a flat branch. No separate long-range electric term is added to the phonons, so the splitting of longitudinal from transverse optical modes is missing at Γ and rough near it.

| Mode | THz | Width at 100 K | 300 K | 600 K | From isotopes | Lifetime at 300 K (ps) |
| --- | --- | --- | --- | --- | --- | --- |
| 4 | 1.36 | 0.0266 | 0.0982 | 0.2017 | 0.0000 | 1.62 |
| 5 | 1.65 | 0.0174 | 0.0638 | 0.1310 | 0.0003 | 2.48 |
| 6 | 1.74 | 0.0126 | 0.0467 | 0.0962 | 0.0003 | 3.39 |
| 7 | 1.78 | 0.0199 | 0.0735 | 0.1506 | 0.0005 | 2.15 |
| 8 | 1.80 | 0.0154 | 0.0572 | 0.1177 | 0.0006 | 2.75 |
| 9 | 1.87 | 0.0151 | 0.0572 | 0.1180 | 0.0003 | 2.77 |
| 10 | 1.90 | 0.0163 | 0.0599 | 0.1228 | 0.0004 | 2.64 |
| 11 | 1.98 | 0.0124 | 0.0475 | 0.0980 | 0.0003 | 3.33 |
| 12 | 2.10 | 0.0117 | 0.0433 | 0.0891 | 0.0013 | 3.57 |
| 13 | 2.14 | 0.0178 | 0.0654 | 0.1340 | 0.0014 | 2.38 |
| 14 | 2.22 | 0.0141 | 0.0510 | 0.1046 | 0.0015 | 3.04 |
| 15 | 2.25 | 0.0153 | 0.0569 | 0.1166 | 0.0006 | 2.77 |
| 16 | 2.31 | 0.0102 | 0.0383 | 0.0789 | 0.0014 | 4.01 |
| 17 | 2.33 | 0.0161 | 0.0596 | 0.1221 | 0.0008 | 2.64 |
| 18 | 2.39 | 0.0127 | 0.0487 | 0.1005 | 0.0014 | 3.18 |
| 19 | 2.42 | 0.0132 | 0.0491 | 0.1007 | 0.0017 | 3.13 |
| 20 | 2.46 | 0.0174 | 0.0676 | 0.1400 | 0.0011 | 2.32 |
| 21 | 2.50 | 0.0160 | 0.0587 | 0.1202 | 0.0009 | 2.67 |
| 22 | 2.52 | 0.0193 | 0.0715 | 0.1469 | 0.0012 | 2.19 |
| 23 | 2.63 | 0.0152 | 0.0583 | 0.1202 | 0.0012 | 2.68 |
| 24 | 2.66 | 0.0132 | 0.0517 | 0.1072 | 0.0010 | 3.02 |
| 25 | 2.68 | 0.0199 | 0.0734 | 0.1509 | 0.0022 | 2.10 |
| 26 | 2.80 | 0.0181 | 0.0685 | 0.1416 | 0.0017 | 2.27 |
| 27 | 2.89 | 0.0195 | 0.0711 | 0.1461 | 0.0011 | 2.20 |
| 28 | 2.90 | 0.0118 | 0.0457 | 0.0946 | 0.0007 | 3.43 |
| 29 | 2.94 | 0.0163 | 0.0630 | 0.1307 | 0.0006 | 2.50 |
| 30 | 2.96 | 0.0170 | 0.0659 | 0.1363 | 0.0020 | 2.35 |
| 31 | 3.00 | 0.0138 | 0.0527 | 0.1089 | 0.0017 | 2.93 |
| 32 | 3.07 | 0.0174 | 0.0658 | 0.1359 | 0.0015 | 2.36 |
| 33 | 3.12 | 0.0149 | 0.0601 | 0.1251 | 0.0027 | 2.54 |
| 34 | 3.19 | 0.0112 | 0.0410 | 0.0845 | 0.0007 | 3.81 |
| 35 | 3.22 | 0.0160 | 0.0555 | 0.1130 | 0.0025 | 2.75 |
| 36 | 3.24 | 0.0154 | 0.0580 | 0.1195 | 0.0007 | 2.71 |
| 37 | 3.27 | 0.0158 | 0.0576 | 0.1182 | 0.0025 | 2.65 |
| 38 | 3.35 | 0.0155 | 0.0597 | 0.1240 | 0.0011 | 2.62 |
| 39 | 3.40 | 0.0194 | 0.0734 | 0.1514 | 0.0005 | 2.15 |
| 40 | 3.49 | 0.0220 | 0.0763 | 0.1560 | 0.0011 | 2.06 |
| 41 | 3.52 | 0.0203 | 0.0692 | 0.1412 | 0.0019 | 2.24 |
| 42 | 3.56 | 0.0183 | 0.0604 | 0.1226 | 0.0027 | 2.52 |
| 43 | 3.67 | 0.0218 | 0.0747 | 0.1524 | 0.0011 | 2.10 |
| 44 | 3.70 | 0.0282 | 0.1014 | 0.2091 | 0.0014 | 1.55 |
| 45 | 3.75 | 0.0183 | 0.0610 | 0.1241 | 0.0023 | 2.52 |
| 46 | 3.76 | 0.0204 | 0.0656 | 0.1327 | 0.0042 | 2.28 |
| 47 | 3.81 | 0.0302 | 0.1033 | 0.2108 | 0.0021 | 1.51 |
| 48 | 3.84 | 0.0306 | 0.1098 | 0.2252 | 0.0011 | 1.44 |
| 49 | 4.05 | 0.0357 | 0.1271 | 0.2614 | 0.0018 | 1.24 |
| 50 | 4.07 | 0.0236 | 0.0787 | 0.1605 | 0.0044 | 1.92 |
| 51 | 4.11 | 0.0416 | 0.1416 | 0.2893 | 0.0012 | 1.11 |
| 52 | 4.21 | 0.0630 | 0.2135 | 0.4362 | 0.0013 | 0.741 |
| 53 | 4.27 | 0.0420 | 0.1428 | 0.2924 | 0.0012 | 1.11 |
| 54 | 4.35 | 0.0475 | 0.1577 | 0.3214 | 0.0007 | 1.01 |
| 55 | 4.40 | 0.0641 | 0.2170 | 0.4457 | 0.0008 | 0.731 |
| 56 | 4.47 | 0.0560 | 0.1942 | 0.4000 | 0.0009 | 0.816 |
| 57 | 4.61 | 0.0796 | 0.2672 | 0.5477 | 0.0004 | 0.595 |
| 58 | 4.66 | 0.0702 | 0.2296 | 0.4689 | 0.0007 | 0.691 |
| 59 | 4.79 | 0.0760 | 0.2525 | 0.5166 | 0.0008 | 0.628 |
| 60 | 4.88 | 0.0568 | 0.1986 | 0.4085 | 0.0007 | 0.799 |
| 61 | 4.92 | 0.0836 | 0.2719 | 0.5537 | 0.0002 | 0.585 |
| 62 | 5.03 | 0.0844 | 0.2990 | 0.6161 | 0.0004 | 0.532 |
| 63 | 5.18 | 0.0887 | 0.2863 | 0.5817 | 0.0006 | 0.555 |
| 64 | 5.32 | 0.1109 | 0.3679 | 0.7523 | 0.0002 | 0.432 |
| 65 | 5.40 | 0.0938 | 0.2907 | 0.5884 | 0.0005 | 0.546 |
| 66 | 5.83 | 0.0992 | 0.3053 | 0.6186 | 0.0003 | 0.521 |
| 67 | 6.08 | 0.0721 | 0.2342 | 0.4799 | 0.0001 | 0.679 |
| 68 | 6.12 | 0.0923 | 0.3362 | 0.7023 | 0.0000 | 0.473 |
| 69 | 6.27 | 0.1140 | 0.3583 | 0.7307 | 0.0003 | 0.444 |
| 70 | 6.42 | 0.0811 | 0.2542 | 0.5172 | 0.0011 | 0.623 |
| 71 | 6.64 | 0.1134 | 0.4278 | 0.9054 | 0.0009 | 0.371 |
| 72 | 6.82 | 0.0772 | 0.2640 | 0.5465 | 0.0005 | 0.602 |
| 73 | 6.97 | 0.0752 | 0.2597 | 0.5399 | 0.0004 | 0.612 |
| 74 | 7.11 | 0.1175 | 0.3723 | 0.7611 | 0.0016 | 0.426 |
| 75 | 7.42 | 0.0892 | 0.2883 | 0.5933 | 0.0009 | 0.550 |
| 76 | 7.48 | 0.1649 | 0.5156 | 1.0570 | 0.0014 | 0.308 |
| 77 | 7.64 | 0.0848 | 0.2813 | 0.5832 | 0.0001 | 0.566 |
| 78 | 7.77 | 0.0959 | 0.3179 | 0.6585 | 0.0010 | 0.499 |
| 79 | 7.78 | 0.0879 | 0.2946 | 0.6099 | 0.0006 | 0.539 |
| 80 | 7.93 | 0.1014 | 0.3352 | 0.6948 | 0.0012 | 0.473 |
| 81 | 7.94 | 0.0891 | 0.2982 | 0.6187 | 0.0023 | 0.530 |
| 82 | 8.34 | 0.1269 | 0.4577 | 0.9784 | 0.0004 | 0.347 |
| 83 | 8.44 | 0.1259 | 0.4189 | 0.8732 | 0.0026 | 0.378 |
| 84 | 8.84 | 0.1398 | 0.4113 | 0.8405 | 0.0040 | 0.383 |
| 85 | 8.95 | 0.0853 | 0.2995 | 0.6369 | 0.0017 | 0.528 |
| 86 | 9.13 | 0.0866 | 0.2641 | 0.5427 | 0.0038 | 0.594 |
| 87 | 9.34 | 0.0845 | 0.2505 | 0.5132 | 0.0060 | 0.620 |
| 88 | 9.53 | 0.1038 | 0.3339 | 0.6991 | 0.0019 | 0.474 |
| 89 | 9.64 | 0.1073 | 0.3178 | 0.6522 | 0.0009 | 0.499 |
| 90 | 9.80 | 0.1059 | 0.3458 | 0.7238 | 0.0004 | 0.460 |
| 91 | 9.93 | 0.1664 | 0.4844 | 0.9887 | 0.0020 | 0.327 |
| 92 | 10.16 | 0.1209 | 0.3651 | 0.7507 | 0.0000 | 0.436 |
| 93 | 10.52 | 0.1121 | 0.3662 | 0.7594 | 0.0023 | 0.432 |
| 94 | 10.68 | 0.1751 | 0.4903 | 0.9944 | 0.0006 | 0.324 |
| 95 | 11.06 | 0.1659 | 0.4835 | 0.9882 | 0.0000 | 0.329 |
| 96 | 12.49 | 0.1483 | 0.3986 | 0.8026 | 0.0021 | 0.397 |
| 97 | 12.81 | 0.1513 | 0.4018 | 0.8143 | 0.0011 | 0.395 |
| 98 | 13.10 | 0.1740 | 0.4238 | 0.8332 | 0.0025 | 0.373 |
| 99 | 13.18 | 0.1300 | 0.3514 | 0.7047 | 0.0004 | 0.452 |
| 100 | 13.37 | 0.2068 | 0.4939 | 0.9702 | 0.0019 | 0.321 |
| 101 | 13.47 | 0.1655 | 0.3991 | 0.7863 | 0.0014 | 0.397 |
| 102 | 13.54 | 0.1927 | 0.4645 | 0.9248 | 0.0024 | 0.341 |
| 103 | 13.62 | 0.1514 | 0.3783 | 0.7501 | 0.0019 | 0.419 |
| 104 | 13.94 | 0.2367 | 0.5208 | 1.0167 | 0.0031 | 0.304 |
| 105 | 14.11 | 0.2672 | 0.5781 | 1.1236 | 0.0030 | 0.274 |
| 106 | 14.12 | 0.1614 | 0.3762 | 0.7423 | 0.0036 | 0.419 |
| 107 | 14.23 | 0.1451 | 0.3353 | 0.6625 | 0.0015 | 0.472 |
| 108 | 14.38 | 0.1502 | 0.3364 | 0.6573 | 0.0022 | 0.470 |
| 109 | 14.60 | 0.3818 | 0.7715 | 1.4727 | 0.0030 | 0.206 |
| 110 | 14.64 | 0.1300 | 0.2993 | 0.5917 | 0.0035 | 0.525 |
| 111 | 14.91 | 0.3283 | 0.7082 | 1.3898 | 0.0017 | 0.224 |
| 112 | 15.21 | 0.1793 | 0.3912 | 0.7663 | 0.0048 | 0.402 |
| 113 | 15.40 | 0.2428 | 0.5124 | 0.9893 | 0.0098 | 0.305 |
| 114 | 15.46 | 0.2313 | 0.5371 | 1.0805 | 0.0009 | 0.296 |
| 115 | 15.49 | 0.2775 | 0.5804 | 1.1204 | 0.0039 | 0.272 |
| 116 | 15.77 | 0.2106 | 0.4382 | 0.8457 | 0.0065 | 0.358 |
| 117 | 16.03 | 0.2157 | 0.4805 | 0.9425 | 0.0193 | 0.318 |
| 118 | 17.01 | 0.2819 | 0.5016 | 0.9253 | 0.0000 | 0.317 |
| 119 | 17.08 | 0.2277 | 0.4203 | 0.7979 | 0.0025 | 0.376 |
| 120 | 18.08 | 0.1926 | 0.3641 | 0.6793 | 0.0079 | 0.428 |
| 121 | 21.61 | 0.0813 | 0.1437 | 0.2635 | 0.0373 | 0.879 |
| 122 | 21.63 | 0.1124 | 0.1982 | 0.3631 | 0.0034 | 0.789 |
| 123 | 21.83 | 0.1687 | 0.2829 | 0.5124 | 0.0403 | 0.492 |
| 124 | 21.88 | 0.1014 | 0.1884 | 0.3508 | 0.0250 | 0.746 |
| 125 | 22.41 | 0.2560 | 0.3912 | 0.6869 | 0.0222 | 0.385 |
| 126 | 23.48 | 0.1512 | 0.2310 | 0.4032 | 0.0000 | 0.689 |
| 127 | 23.51 | 0.1309 | 0.1939 | 0.3350 | 0.0030 | 0.808 |
| 128 | 23.69 | 0.2078 | 0.3017 | 0.5174 | 0.0098 | 0.511 |
| 129 | 24.00 | 0.1305 | 0.1917 | 0.3293 | 0.0264 | 0.730 |
| 130 | 24.21 | 0.0902 | 0.1282 | 0.2179 | 0.0000 | 1.24 |
| 131 | 24.36 | 0.0724 | 0.1022 | 0.1734 | 0.1508 | 0.629 |
| 132 | 24.45 | 0.1110 | 0.1558 | 0.2633 | 0.0111 | 0.954 |
| 133 | 24.48 | 0.1176 | 0.1953 | 0.3458 | 0.0485 | 0.653 |
| 134 | 24.64 | 0.0987 | 0.1509 | 0.2613 | 0.0630 | 0.744 |
| 135 | 24.69 | 0.1574 | 0.2241 | 0.3799 | 0.0092 | 0.682 |
| 136 | 24.97 | 0.1196 | 0.1650 | 0.2769 | 0.0000 | 0.964 |
| 137 | 25.00 | 0.1099 | 0.1510 | 0.2531 | 0.0177 | 0.943 |
| 138 | 25.08 | 0.1731 | 0.2377 | 0.3980 | 0.0084 | 0.647 |
| 139 | 25.12 | 0.1340 | 0.1918 | 0.3254 | 0.0395 | 0.688 |
| 140 | 25.63 | 0.0827 | 0.1187 | 0.2017 | 0.0062 | 1.27 |
| 141 | 28.27 | 0.0377 | 0.0867 | 0.1685 | the rule fails | none |
| 142 | 29.80 | 0.2263 | 0.2932 | 0.4715 | 0.0567 | 0.455 |
| 143 | 30.08 | 0.1319 | 0.1822 | 0.3002 | 0.0001 | 0.873 |
| 144 | 31.27 | 0.1475 | 0.1861 | 0.2935 | 0.0000 | 0.855 |

Over the whole mesh at 300 K, with the branches numbered by frequency and the means weighted by heat capacity:

| Branch | Mean THz | Heat capacity (kJ/(m³ K)) | Mean speed (km/s) | Mean width (THz) | Particle conductivity (mW/(m K)) |
| --- | --- | --- | --- | --- | --- |
| 1 | 1.00 | 23.9 | 1.589 | 0.0299 | 183.9 |
| 2 | 1.16 | 23.9 | 1.577 | 0.0292 | 194.0 |
| 3 | 1.42 | 23.9 | 1.113 | 0.0398 | 142.2 |
| 4 | 1.55 | 24.1 | 0.993 | 0.0444 | 58.5 |
| 5 | 1.67 | 24.1 | 0.625 | 0.0473 | 15.3 |
| 6 | 1.74 | 24.1 | 0.467 | 0.0498 | 7.6 |
| 7 | 1.82 | 24.1 | 0.410 | 0.0456 | 6.2 |
| 8 | 1.88 | 24.1 | 0.402 | 0.0483 | 12.1 |
| 9 | 1.94 | 24.0 | 0.289 | 0.0488 | 3.1 |
| 10 | 2.01 | 24.0 | 0.284 | 0.0502 | 2.8 |
| 11 | 2.06 | 24.0 | 0.291 | 0.0481 | 3.6 |
| 12 | 2.12 | 24.0 | 0.260 | 0.0469 | 2.4 |
| 13 | 2.17 | 24.0 | 0.210 | 0.0517 | 1.4 |
| 14 | 2.22 | 24.0 | 0.226 | 0.0498 | 1.7 |
| 15 | 2.27 | 24.0 | 0.264 | 0.0519 | 2.9 |
| 16 | 2.32 | 24.0 | 0.264 | 0.0538 | 2.8 |
| 17 | 2.38 | 23.9 | 0.265 | 0.0535 | 2.5 |
| 18 | 2.42 | 23.9 | 0.257 | 0.0525 | 2.1 |
| 19 | 2.46 | 23.9 | 0.251 | 0.0530 | 1.9 |
| 20 | 2.50 | 23.9 | 0.260 | 0.0526 | 2.3 |
| 21 | 2.55 | 23.9 | 0.250 | 0.0581 | 1.7 |
| 22 | 2.60 | 23.9 | 0.230 | 0.0593 | 1.7 |
| 23 | 2.64 | 23.9 | 0.209 | 0.0627 | 1.2 |
| 24 | 2.68 | 23.9 | 0.184 | 0.0679 | 0.8 |
| 25 | 2.71 | 23.9 | 0.229 | 0.0703 | 1.5 |
| 26 | 2.75 | 23.8 | 0.185 | 0.0710 | 0.9 |
| 27 | 2.80 | 23.8 | 0.222 | 0.0671 | 1.3 |
| 28 | 2.85 | 23.8 | 0.240 | 0.0654 | 1.5 |
| 29 | 2.90 | 23.8 | 0.240 | 0.0634 | 1.5 |
| 30 | 2.95 | 23.8 | 0.237 | 0.0616 | 1.4 |
| 31 | 3.01 | 23.8 | 0.244 | 0.0630 | 1.7 |
| 32 | 3.05 | 23.8 | 0.187 | 0.0614 | 1.0 |
| 33 | 3.09 | 23.7 | 0.217 | 0.0639 | 1.3 |
| 34 | 3.13 | 23.7 | 0.210 | 0.0619 | 1.2 |
| 35 | 3.17 | 23.7 | 0.195 | 0.0628 | 0.9 |
| 36 | 3.22 | 23.7 | 0.227 | 0.0625 | 1.5 |
| 37 | 3.27 | 23.7 | 0.298 | 0.0664 | 2.3 |
| 38 | 3.33 | 23.7 | 0.336 | 0.0691 | 2.9 |
| 39 | 3.38 | 23.7 | 0.316 | 0.0703 | 2.2 |
| 40 | 3.44 | 23.6 | 0.336 | 0.0712 | 2.5 |
| 41 | 3.49 | 23.6 | 0.245 | 0.0774 | 1.3 |
| 42 | 3.56 | 23.6 | 0.282 | 0.0769 | 1.6 |
| 43 | 3.62 | 23.6 | 0.339 | 0.0797 | 2.3 |
| 44 | 3.68 | 23.5 | 0.302 | 0.0851 | 1.8 |
| 45 | 3.73 | 23.5 | 0.346 | 0.0876 | 2.2 |
| 46 | 3.79 | 23.5 | 0.328 | 0.0952 | 2.0 |
| 47 | 3.85 | 23.5 | 0.312 | 0.0943 | 1.6 |
| 48 | 3.92 | 23.5 | 0.321 | 0.1031 | 1.5 |
| 49 | 3.99 | 23.4 | 0.309 | 0.1084 | 1.4 |
| 50 | 4.06 | 23.4 | 0.277 | 0.1177 | 1.2 |
| 51 | 4.13 | 23.4 | 0.287 | 0.1245 | 1.2 |
| 52 | 4.19 | 23.3 | 0.287 | 0.1443 | 0.9 |
| 53 | 4.27 | 23.3 | 0.357 | 0.1570 | 1.4 |
| 54 | 4.36 | 23.3 | 0.516 | 0.1779 | 2.3 |
| 55 | 4.43 | 23.2 | 0.435 | 0.1836 | 1.7 |
| 56 | 4.53 | 23.2 | 0.365 | 0.2222 | 1.0 |
| 57 | 4.62 | 23.2 | 0.397 | 0.2273 | 1.0 |
| 58 | 4.72 | 23.1 | 0.457 | 0.2351 | 1.4 |
| 59 | 4.79 | 23.1 | 0.496 | 0.2554 | 1.5 |
| 60 | 4.90 | 23.0 | 0.486 | 0.2603 | 1.4 |
| 61 | 5.00 | 23.0 | 0.427 | 0.2846 | 1.2 |
| 62 | 5.09 | 22.9 | 0.468 | 0.2825 | 1.1 |
| 63 | 5.22 | 22.9 | 0.450 | 0.2776 | 1.1 |
| 64 | 5.37 | 22.8 | 0.451 | 0.2911 | 1.1 |
| 65 | 5.57 | 22.7 | 0.679 | 0.3439 | 2.0 |
| 66 | 5.74 | 22.6 | 0.545 | 0.3103 | 1.5 |
| 67 | 5.99 | 22.5 | 0.607 | 0.3268 | 1.9 |
| 68 | 6.25 | 22.3 | 0.480 | 0.3390 | 1.0 |
| 69 | 6.43 | 22.2 | 0.584 | 0.3200 | 1.5 |
| 70 | 6.57 | 22.1 | 0.504 | 0.3129 | 1.2 |
| 71 | 6.72 | 22.0 | 0.558 | 0.3384 | 1.4 |
| 72 | 6.85 | 22.0 | 0.579 | 0.3043 | 1.7 |
| 73 | 7.02 | 21.8 | 0.433 | 0.3044 | 1.0 |
| 74 | 7.15 | 21.8 | 0.377 | 0.3121 | 0.8 |
| 75 | 7.30 | 21.7 | 0.449 | 0.3213 | 1.0 |
| 76 | 7.44 | 21.6 | 0.273 | 0.3504 | 0.4 |
| 77 | 7.57 | 21.5 | 0.364 | 0.3531 | 0.5 |
| 78 | 7.74 | 21.4 | 0.310 | 0.3066 | 0.5 |
| 79 | 7.88 | 21.3 | 0.337 | 0.3325 | 0.5 |
| 80 | 7.98 | 21.2 | 0.392 | 0.3181 | 0.7 |
| 81 | 8.10 | 21.1 | 0.343 | 0.3408 | 0.5 |
| 82 | 8.28 | 21.0 | 0.353 | 0.3985 | 0.4 |
| 83 | 8.42 | 20.9 | 0.277 | 0.4001 | 0.3 |
| 84 | 8.84 | 20.6 | 0.421 | 0.3799 | 0.6 |
| 85 | 8.96 | 20.5 | 0.302 | 0.3369 | 0.4 |
| 86 | 9.15 | 20.3 | 0.372 | 0.3084 | 0.6 |
| 87 | 9.35 | 20.2 | 0.356 | 0.3033 | 0.6 |
| 88 | 9.54 | 20.0 | 0.289 | 0.3280 | 0.4 |
| 89 | 9.71 | 19.9 | 0.462 | 0.3801 | 0.8 |
| 90 | 9.89 | 19.8 | 0.378 | 0.3988 | 0.5 |
| 91 | 10.02 | 19.6 | 0.397 | 0.4138 | 0.5 |
| 92 | 10.26 | 19.5 | 0.237 | 0.3660 | 0.2 |
| 93 | 10.43 | 19.3 | 0.372 | 0.4089 | 0.5 |
| 94 | 10.57 | 19.2 | 0.343 | 0.4566 | 0.4 |
| 95 | 10.82 | 19.0 | 0.518 | 0.4279 | 0.7 |
| 96 | 12.43 | 17.6 | 0.258 | 0.4267 | 0.2 |
| 97 | 12.69 | 17.4 | 0.480 | 0.4803 | 0.5 |
| 98 | 12.89 | 17.2 | 0.538 | 0.4321 | 0.7 |
| 99 | 13.07 | 17.0 | 0.324 | 0.4344 | 0.3 |
| 100 | 13.31 | 16.8 | 0.401 | 0.4488 | 0.4 |
| 101 | 13.44 | 16.7 | 0.333 | 0.4187 | 0.3 |
| 102 | 13.57 | 16.6 | 0.257 | 0.4425 | 0.2 |
| 103 | 13.77 | 16.4 | 0.465 | 0.4408 | 0.6 |
| 104 | 13.98 | 16.2 | 0.413 | 0.5569 | 0.3 |
| 105 | 14.15 | 16.1 | 0.400 | 0.5021 | 0.3 |
| 106 | 14.33 | 15.9 | 0.427 | 0.4780 | 0.4 |
| 107 | 14.46 | 15.8 | 0.442 | 0.4696 | 0.5 |
| 108 | 14.58 | 15.7 | 0.400 | 0.4497 | 0.4 |
| 109 | 14.71 | 15.6 | 0.370 | 0.5302 | 0.3 |
| 110 | 14.83 | 15.5 | 0.434 | 0.4693 | 0.4 |
| 111 | 15.01 | 15.3 | 0.340 | 0.5613 | 0.2 |
| 112 | 15.19 | 15.1 | 0.437 | 0.4924 | 0.4 |
| 113 | 15.31 | 15.0 | 0.305 | 0.5016 | 0.2 |
| 114 | 15.41 | 15.0 | 0.343 | 0.4990 | 0.2 |
| 115 | 15.54 | 14.8 | 0.307 | 0.4656 | 0.2 |
| 116 | 15.78 | 14.6 | 0.613 | 0.4332 | 0.9 |
| 117 | 16.04 | 14.4 | 0.292 | 0.4592 | 0.2 |
| 118 | 17.05 | 13.5 | 0.099 | 0.5080 | 0.0 |
| 119 | 17.15 | 13.4 | 0.157 | 0.3969 | 0.1 |
| 120 | 18.16 | 12.5 | 0.315 | 0.4577 | 0.2 |
| 121 | 21.58 | 9.8 | 0.159 | 0.2192 | 0.1 |
| 122 | 21.69 | 9.7 | 0.143 | 0.2620 | 0.0 |
| 123 | 21.84 | 9.6 | 0.202 | 0.2506 | 0.1 |
| 124 | 22.06 | 9.4 | 0.439 | 0.2248 | 0.6 |
| 125 | 22.49 | 9.1 | 0.643 | 0.3027 | 0.9 |
| 126 | 23.42 | 8.4 | 0.104 | 0.2599 | 0.0 |
| 127 | 23.62 | 8.3 | 0.301 | 0.1992 | 0.2 |
| 128 | 23.84 | 8.1 | 0.244 | 0.2639 | 0.2 |
| 129 | 24.01 | 8.0 | 0.300 | 0.1932 | 0.3 |
| 130 | 24.26 | 7.9 | 0.160 | 0.1892 | 0.1 |
| 131 | 24.38 | 7.8 | 0.148 | 0.2016 | 0.1 |
| 132 | 24.49 | 7.7 | 0.129 | 0.2602 | 0.0 |
| 133 | 24.57 | 7.7 | 0.199 | 0.1998 | 0.1 |
| 134 | 24.65 | 7.6 | 0.120 | 0.2192 | 0.1 |
| 135 | 24.75 | 7.5 | 0.167 | 0.2326 | 0.1 |
| 136 | 24.92 | 7.4 | 0.228 | 0.1951 | 0.1 |
| 137 | 25.03 | 7.4 | 0.155 | 0.2591 | 0.1 |
| 138 | 25.11 | 7.3 | 0.213 | 0.2329 | 0.1 |
| 139 | 25.25 | 7.2 | 0.421 | 0.2016 | 0.5 |
| 140 | 25.71 | 6.9 | 0.357 | 0.1820 | 0.4 |
| 141 | 28.28 | 5.5 | 0.029 | the rule fails | 0.0 |
| 142 | 29.86 | 4.7 | 0.402 | 0.3366 | 0.2 |
| 143 | 30.17 | 4.6 | 0.213 | 0.2256 | 0.1 |
| 144 | 31.35 | 4.1 | 0.260 | 0.1578 | 0.2 |

The heat capacity comes to 2.74 MJ/(m³ K), and the last column to 0.753 W/(m K). The mean mode moves at 0.38 km/s and has a width of 0.22 THz, against a mean spacing between branches of 31.48/144 = 0.22 THz. Weighted by the particle conductivity, the median speed is 1.88 km/s, the median lifetime 6.9 ps and the median mean free path 13 nm.

#### The conductivity

Conductivities are in W/(m K). x, y and z are the Cartesian axes in which the conventional cell's unit vectors are a = (0.573, 0.820, −0.012), b = (−0.820, 0.573, 0.001), c = (−0.262, −0.376, 0.889).

| T (K) | xx | yy | zz | yz | xz | xy | Mean as particles | Mean between branches | Mean in total | Width ÷ frequency, capped at 100%, mean by heat capacity |
| --- | --- | --- | --- | --- | --- | --- | --- | --- | --- | --- |
| 50 | 6.453 | 6.055 | 7.747 | 0.849 | 0.594 | −0.543 | 6.678 | 0.074 | 6.752 | 0.3% |
| 100 | 2.618 | 2.457 | 3.247 | 0.378 | 0.265 | −0.219 | 2.533 | 0.241 | 2.774 | 0.9% |
| 150 | 1.811 | 1.701 | 2.299 | 0.277 | 0.194 | −0.149 | 1.576 | 0.361 | 1.937 | 1.5% |
| 200 | 1.480 | 1.391 | 1.909 | 0.236 | 0.165 | −0.120 | 1.151 | 0.443 | 1.593 | 2.1% |
| 300 | 1.195 | 1.124 | 1.569 | 0.200 | 0.140 | −0.097 | 0.753 | 0.543 | 1.296 | 3.1% |
| 400 | 1.068 | 1.003 | 1.413 | 0.182 | 0.127 | −0.088 | 0.563 | 0.599 | 1.161 | 4.1% |
| 500 | 0.996 | 0.934 | 1.321 | 0.170 | 0.119 | −0.083 | 0.450 | 0.634 | 1.084 | 5.1% |
| 600 | 0.948 | 0.889 | 1.259 | 0.162 | 0.113 | −0.080 | 0.375 | 0.657 | 1.032 | 6.0% |
| 750 | 0.903 | 0.845 | 1.196 | 0.153 | 0.107 | −0.078 | 0.300 | 0.681 | 0.981 | 7.5% |
| 900 | 0.873 | 0.817 | 1.153 | 0.145 | 0.102 | −0.076 | 0.251 | 0.697 | 0.948 | 8.9% |

At 300 K the principal values are 0.959, 1.26 and 1.67, and the terms between branches give 42% of the mean. From 300 to 600 K the mean goes as T to the power −0.33, where particles with a classical heat capacity would give −1. The value at 50 K hangs on few modes, and is the least sure.

With the heat capacity C, the mean conductivity gives the diffusivity κ/C, which sets how fast a change of temperature spreads, and the effusivity √(κC), which sets how much heat a surface takes up.

| T (K) | κ (W/(m K)) | C (MJ/(m³ K)) | Diffusivity (mm²/s) | Effusivity (W √s/(m² K)) |
| --- | --- | --- | --- | --- |
| 100 | 2.77 | 1.55 | 1.79 | 2070 |
| 300 | 1.30 | 2.74 | 0.473 | 1880 |
| 600 | 1.03 | 3.23 | 0.320 | 1830 |

#### Which phonons carry it

| Frequency (THz) | Particle conductivity at 300 K (mW/(m K)) |
| --- | --- |
| 0.00 to 1.57 | 558.2 |
| 1.57 to 3.14 | 109.4 |
| 3.14 to 4.72 | 40.1 |
| 4.72 to 6.29 | 14.0 |
| 6.29 to 7.86 | 10.3 |
| 7.86 to 9.43 | 4.4 |
| 9.43 to 11.01 | 3.9 |
| 11.01 to 12.58 | 0.2 |
| 12.58 to 14.15 | 3.5 |
| 14.15 to 15.72 | 3.5 |
| 15.72 to 17.30 | 1.0 |
| 17.30 to 18.87 | 0.2 |
| 18.87 to 20.44 | 0.0 |
| 20.44 to 22.01 | 0.3 |
| 22.01 to 23.59 | 1.5 |
| 23.59 to 25.16 | 1.4 |
| 25.16 to 26.73 | 0.9 |
| 26.73 to 28.30 | 0.0 |
| 28.30 to 29.87 | 0.1 |
| 29.87 to 31.45 | 0.4 |

| Mean free path up to (nm) | Share of the particle conductivity |
| --- | --- |
| 0.12 | 0.3% |
| 0.24 | 2.0% |
| 0.48 | 6.3% |
| 0.96 | 12.0% |
| 1.9 | 18.3% |
| 3.9 | 23.2% |
| 7.7 | 32.0% |
| 15 | 53.8% |
| 31 | 72.8% |

Walls a distance L apart add a rate of about v/L to each mode. This is the mean conductivity with them, taking the terms between branches as unchanged, beside that of an isotopically pure crystal.

| T (K) | Large crystal | L = 10 nm | L = 30 nm | L = 100 nm | L = 1,000 nm | No isotopes |
| --- | --- | --- | --- | --- | --- | --- |
| 100 | 2.77 | 0.847 | 1.27 | 1.84 | 2.60 | 2.80 |
| 300 | 1.30 | 0.900 | 1.05 | 1.18 | 1.28 | 1.30 |
| 600 | 1.03 | 0.887 | 0.954 | 1.00 | 1.03 | 1.03 |

#### Convergence

At 300 K, as means over directions in W/(m K):

| Run | Wave vectors | Range of the constants (Å) | As particles | Between branches | Total |
| --- | --- | --- | --- | --- | --- |
| Main | 96 | 5.10 | 0.753 | 0.543 | 1.296 |
| Coarser mesh | 36 | 5.10 | 0.642 | 0.526 | 1.168 |
| Coarser mesh and shorter range | 36 | 4.18 | 0.600 | 0.532 | 1.132 |

The runs' differences give an error bar on the mean at 300 K. Where the finer mesh gives more, what a mesh misses is taken to go as its spacing.

| Source | Arithmetic | Change (W/(m K)) |
| --- | --- | --- |
| Mesh, carried on to an endless one | (1.296 − 1.168)/(∛(96/36) − 1) | 0.331 |
| Range of the constants | 1.132 − 1.168 | −0.036 |

The root of the sum of their squares is 0.333 W/(m K).

A finite mesh misses the longest sound waves, and relaxation times treat collisions that keep the crystal momentum as if they resisted the flow. Both tend to make the value too low, and leaving out four-phonon scattering and defects makes it too high.

### The polymorph's values

| T (K) | Mean over directions (W/(m K)) | Share from coherence between branches | Spread among orderings |
| --- | --- | --- | --- |
| 100 | 3.00 | 8% | 0.062 |
| 200 | 1.70 | 26% | 0.031 |
| 300 | 1.37 | 40% | 0.020 |
| 600 | 1.07 | 61% | 0.011 |
| 900 | 0.975 | 72% | 0.0076 |

At 300 K the mean is 1.4 ± 0.3 W/(m K). That bar is the mean's alone, and covers the mesh and the range of the third-order constants, but those constants weren't tested against DFT for ordering F2-12 or ordering F2-3. It doesn't cover the harmonic supercell's size, four-phonon scattering, the shift of frequencies with temperature or defects, which may matter more.

At 300 K ordering F2-12 conducts 1.11, 1.35 and 1.35 W/(m K) along its conventional axes a, b and c. Half of its particle part comes from mean free paths under 14 nm, and grains of 30 nm would bring the average over the orderings down to 1.09 W/(m K).

The error bar is the weighted mean of the orderings' own, which are 0.309 for ordering F2-12 and 0.333 for ordering F2-3. For Cu in ordering F2-12 53% of the rms force isn't harmonic at 600 K, so that element's motion is rough from there. For Cu in ordering F2-3 50% of the rms force isn't harmonic at 600 K, so that element's motion is rough from there. No separate long-range electric term is added to the phonons, so the splitting of longitudinal from transverse optical modes is missing at Γ and rough near it. The values are for a perfect crystal, and assume that the phase survives at each temperature.



## Powder patterns and thermal motion of polymorph F2

DFT here is VASP in r²SCAN+rVV10.

The phonons here are calculated in the learned interatomic potential that was used for the structure search.

A powder pattern is how a laboratory would recognise the phase. The lines' places follow from the cell by Bragg's law, λ = 2d sin θ, and their strengths from the structure factor F = Σ f·exp(−2π² g·U·g)·exp(2πi g·r), summed over the atoms. Here g is the reciprocal vector of length 1/d, r an atom's place, U its tensor of mean square displacements, and f its scattering strength. For X-rays f starts at the atomic number and falls with sin θ/λ, and for neutrons it's a fixed length, which doesn't grow with the atomic number. Both come from standard tables for neutral, natural atoms. The wavelength is set to λ = 1.5406 Å (copper Kα₁) throughout.

Polymorph F2 is an ensemble of orderings. Patterns were simulated for ordering F2-12 (C2, 48 atoms) and ordering F2-3 (C2, 48 atoms), which stand for 91% and 7% of its weight at 300 K, each for itself and for any uncalculated orderings that are assigned to it. The drawn pattern is their sum with those weights. Each is a periodic ordering, so disorder within a crystal isn't included.

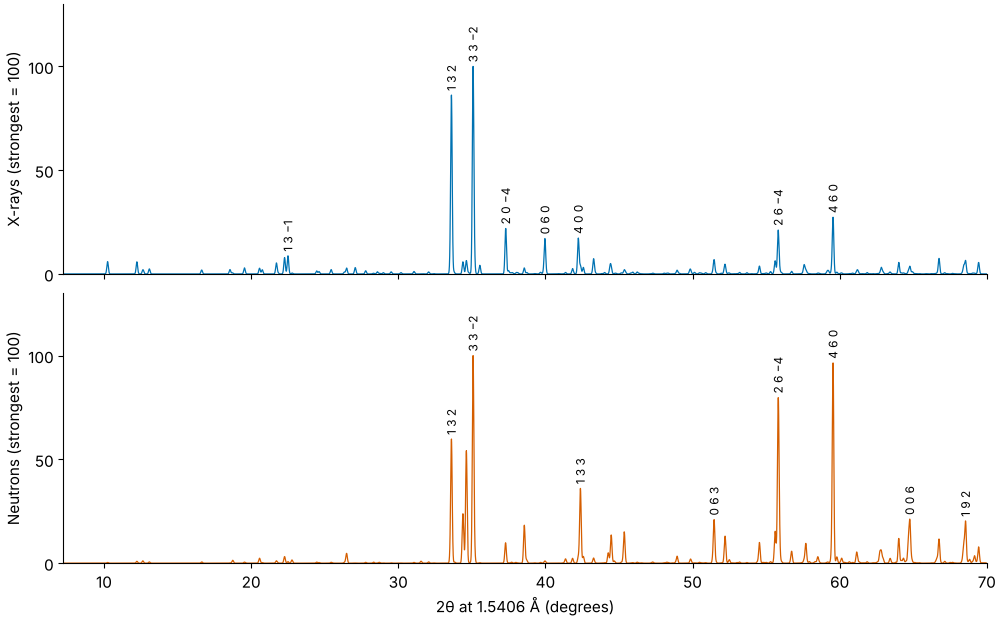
The calculated powder pattern of ordering F2-12 and ordering F2-3, added by their weights as separate crystallites, for X-rays (top) and neutrons (bottom). Lines are given a full width of 0.12°, and some strong peaks are labelled, in the conventional cell of ordering F2-12, by the reflection that adds the most at their top.

### Ordering F2-12

DFT's static cell, in C2, has a = 9.501, b = 13.436 and c = 9.616 Å, with α = 90.0°, β = 116.3° and γ = 90.0°. The thermal strain comes from the learned potential's phonons in twelve strained cells. To first order it is the elastic compliance times Σ E·γ/V, where E is a mode's energy with its zero-point part, γ its Grüneisen tensor and V the volume. At 300 K that gives 0.69%, 0.65% and 0.41% along a, b and c. The cell then has a = 9.567, b = 13.523 and c = 9.653 Å, with α = 90.0°, β = 116.6° and γ = 90.0°, which is 1.5% larger in volume. The fractional coordinates are left as DFT's.

#### Thermal motion

An atom of mass m has U = Σ E·e·e*/(m·ω²), averaged over the mesh's wave vectors and summed over the branches, where E is a mode's energy with its zero-point part and e the atom's part of its eigenvector. These come from the learned potential's harmonic phonons, on a mesh of 8×8×6. A finite mesh misses a little of the longest waves' motion. At 300 K the distinct sites have the following, in Å², with B = 8π²U for the mean.

| Element and Wyckoff letter | x | y | z | Least U | Middle | Greatest | Mean U | B |
| --- | --- | --- | --- | --- | --- | --- | --- | --- |
| O c | 0.3580 | 0.9192 | 0.5138 | 0.0086 | 0.0109 | 0.0171 | 0.0122 | 0.96 |
| O c | 0.1479 | 0.0791 | 0.4727 | 0.0093 | 0.0121 | 0.0232 | 0.0149 | 1.17 |
| O c | 0.6299 | 0.0730 | 0.9897 | 0.0082 | 0.0108 | 0.0168 | 0.0119 | 0.94 |
| O c | 0.8629 | 0.9147 | 0.0290 | 0.0089 | 0.0121 | 0.0211 | 0.0141 | 1.11 |
| O c | 0.4236 | 0.9431 | 0.8516 | 0.0068 | 0.0101 | 0.0143 | 0.0104 | 0.82 |
| O c | 0.5854 | 0.0610 | 0.6655 | 0.0072 | 0.0104 | 0.0147 | 0.0108 | 0.85 |
| O c | 0.6392 | 0.2538 | 0.4803 | 0.0090 | 0.0104 | 0.0184 | 0.0126 | 0.99 |
| O c | 0.6425 | 0.7417 | 0.9841 | 0.0088 | 0.0103 | 0.0186 | 0.0126 | 0.99 |
| O c | 0.4110 | 0.5998 | 0.8383 | 0.0069 | 0.0105 | 0.0160 | 0.0111 | 0.88 |
| O c | 0.5893 | 0.7415 | 0.6751 | 0.0085 | 0.0104 | 0.0162 | 0.0117 | 0.92 |
| O c | 0.4140 | 0.2636 | 0.8364 | 0.0081 | 0.0105 | 0.0159 | 0.0115 | 0.91 |
| O c | 0.5934 | 0.3972 | 0.6616 | 0.0070 | 0.0103 | 0.0157 | 0.0110 | 0.87 |
| P a | 0.5000 | 0.0094 | 0.0000 | 0.0062 | 0.0068 | 0.0083 | 0.0071 | 0.56 |
| V a | 0.5000 | 0.3425 | 0.0000 | 0.0067 | 0.0081 | 0.0085 | 0.0077 | 0.61 |
| Cu c | 0.7330 | 0.9814 | 0.8446 | 0.0086 | 0.0133 | 0.0173 | 0.0130 | 1.03 |
| Cu c | 0.2300 | 0.1820 | 0.3358 | 0.0082 | 0.0150 | 0.0181 | 0.0137 | 1.08 |
| Cu c | 0.2742 | 0.0161 | 0.6636 | 0.0085 | 0.0137 | 0.0157 | 0.0126 | 1.00 |
| Cu c | 0.7746 | 0.8135 | 0.1649 | 0.0080 | 0.0150 | 0.0184 | 0.0138 | 1.09 |
| Cu c | 0.4950 | 0.1647 | 0.7473 | 0.0092 | 0.0172 | 0.0229 | 0.0164 | 1.30 |
| Cu c | 0.9929 | 0.9987 | 0.2451 | 0.0092 | 0.0212 | 0.0294 | 0.0199 | 1.57 |
| Cu c | 0.2324 | 0.1516 | 0.8333 | 0.0084 | 0.0137 | 0.0163 | 0.0128 | 1.01 |
| Cu c | 0.2207 | 0.8506 | 0.3273 | 0.0087 | 0.0141 | 0.0159 | 0.0129 | 1.02 |
| Cu c | 0.5104 | 0.8399 | 0.7675 | 0.0089 | 0.0161 | 0.0229 | 0.0159 | 1.26 |
| As b | 0.5000 | 0.9892 | 0.5000 | 0.0062 | 0.0074 | 0.0081 | 0.0072 | 0.57 |
| As a | 0.5000 | 0.6728 | 0.0000 | 0.0058 | 0.0075 | 0.0089 | 0.0074 | 0.58 |
| As b | 0.5000 | 0.3240 | 0.5000 | 0.0059 | 0.0076 | 0.0089 | 0.0074 | 0.59 |
| Ta b | 0.5000 | 0.6574 | 0.5000 | 0.0066 | 0.0088 | 0.0088 | 0.0081 | 0.64 |

| T (K) | Mean U of O | Mean U of P | Mean U of V | Mean U of Cu | Mean U of As | Mean U of Ta |
| --- | --- | --- | --- | --- | --- | --- |
| 0 | 0.0037 | 0.0017 | 0.0017 | 0.0026 | 0.0014 | 0.0011 |
| 100 | 0.0055 | 0.0030 | 0.0031 | 0.0054 | 0.0028 | 0.0029 |
| 200 | 0.0086 | 0.0050 | 0.0053 | 0.0099 | 0.0050 | 0.0054 |
| 300 | 0.0121 | 0.0071 | 0.0077 | 0.0146 | 0.0074 | 0.0081 |
| 400 | 0.0157 | 0.0093 | 0.0102 | 0.0193 | 0.0097 | 0.0107 |
| 600 | 0.0230 | 0.0137 | 0.0151 | 0.0289 | 0.0145 | 0.0160 |
| 900 | 0.0342 | 0.0203 | 0.0226 | 0.0432 | 0.0216 | 0.0240 |

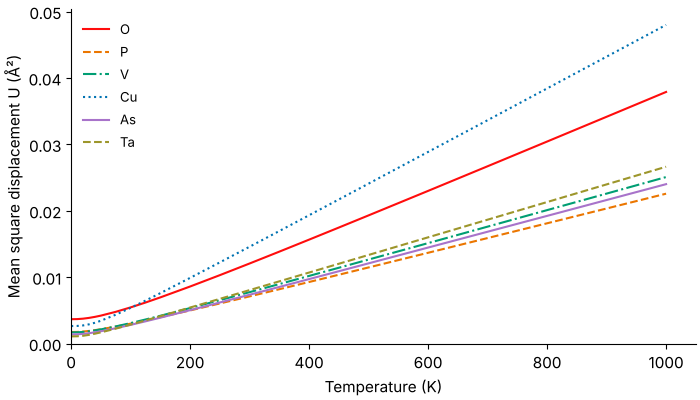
The harmonic mean square displacement along one direction in ordering F2-12, averaged over directions and over each element's atoms. What remains at 0 K is zero-point motion.

#### The strongest X-ray line, worked through

For 3 3 −2, d = 2.5557 Å, so 2θ = 35.08° and sin θ/λ = 0.1956 per Å. Each element's sum is over its atoms in the calculated cell of 48, and holds their phases and thermal factors.

| Element | f (electrons) | Sum, real part | Imaginary part |
| --- | --- | --- | --- |
| O | 5.70 | −2.669 | −0.287 |
| P | 10.43 | −0.961 | −0.172 |
| V | 17.15 | −0.961 | −0.168 |
| Cu | 23.69 | −16.482 | 0.034 |
| As | 26.39 | −2.884 | 0.256 |
| Ta | 61.94 | −0.959 | 0.169 |

Adding f times each sum gives |F| = 567.8 electrons. The line's strength is |F|² times the number of equivalent reflections, 4, times the Lorentz and polarisation factor (1 + cos²2θ)/(sin²θ·cos θ) = 19.3. Neutrons have the same form without the factor 1 + cos²2θ.

#### Lines

From 2θ = 3.1° to 70°, 83 distinct reflections reach 1% of the strongest for X-rays or for neutrons. Reflections that overlap are listed apart.

| h k l | d (Å) | 2θ (°) | Equivalents | X-ray F (electrons) | X-ray strength (strongest = 100) | Neutron F (fm) | Neutron strength (strongest = 100) |
| --- | --- | --- | --- | --- | --- | --- | --- |
| 0 0 1 | 8.6289 | 10.24 | 2 | 53.6 | 5.7 | 3.9 | 0.3 |
| 1 1 0 | 7.2276 | 12.24 | 4 | 45.6 | 5.8 | 5.7 | 0.8 |
| 1 1 −1 | 6.9976 | 12.64 | 4 | 25.7 | 1.7 | 6.7 | 1.1 |
| 0 2 0 | 6.7617 | 13.08 | 2 | 44.5 | 2.4 | 7.2 | 0.6 |
| 0 2 1 | 5.3223 | 16.64 | 4 | 33.3 | 1.7 | 6.4 | 0.6 |
| 2 0 −1 | 4.7767 | 18.56 | 2 | 59.2 | 2.1 | 5.0 | 0.1 |
| 1 1 1 | 4.7285 | 18.75 | 4 | 14.3 | 0.2 | 11.1 | 1.4 |
| 1 1 −2 | 4.5379 | 19.55 | 4 | 52.6 | 3.0 | 7.0 | 0.5 |
| 0 0 2 | 4.3144 | 20.57 | 2 | 74.1 | 2.6 | 22.2 | 2.3 |
| 2 0 0 | 4.2757 | 20.76 | 2 | 63.8 | 1.9 | 7.5 | 0.3 |
| 2 0 −2 | 4.0888 | 21.72 | 2 | 112.1 | 5.4 | 16.6 | 1.2 |
| 1 3 0 | 3.9877 | 22.28 | 4 | 96.6 | 7.6 | 19.7 | 3.1 |
| 1 3 −1 | 3.9477 | 22.50 | 4 | 102.5 | 8.4 | 9.0 | 0.6 |
| 2 2 −1 | 3.9014 | 22.77 | 4 | 16.2 | 0.2 | 14.2 | 1.5 |
| 0 2 2 | 3.6371 | 24.45 | 4 | 46.4 | 1.4 | 8.5 | 0.5 |
| 2 2 0 | 3.6138 | 24.61 | 4 | 41.1 | 1.1 | 6.8 | 0.3 |
| 2 2 −2 | 3.4988 | 25.44 | 4 | 58.8 | 2.1 | 8.2 | 0.4 |
| 1 3 1 | 3.3621 | 26.49 | 4 | 71.0 | 2.9 | 28.5 | 4.6 |
| 1 3 −2 | 3.2914 | 27.07 | 4 | 64.2 | 2.2 | 0.8 | 0.0 |
| 1 1 2 | 3.2080 | 27.79 | 4 | 54.6 | 1.5 | 8.4 | 0.4 |
| 2 0 −3 | 3.1210 | 28.58 | 2 | 66.4 | 1.1 | 5.5 | 0.1 |
| 3 1 −2 | 3.0240 | 29.52 | 4 | 47.9 | 1.0 | 6.2 | 0.2 |
| 0 0 3 | 2.8763 | 31.07 | 2 | 76.7 | 1.2 | 13.0 | 0.4 |
| 1 3 2 | 2.6640 | 33.61 | 4 | 496.7 | 84.0 | 126.9 | 58.3 |
| 2 4 0 | 2.6520 | 33.77 | 4 | 55.4 | 1.0 | 4.6 | 0.1 |
| 1 3 −3 | 2.6055 | 34.39 | 4 | 125.4 | 5.1 | 82.6 | 23.7 |
| 3 3 −1 | 2.5884 | 34.63 | 4 | 138.6 | 6.1 | 122.5 | 51.4 |
| 3 3 −2 | 2.5557 | 35.08 | 4 | 567.8 | 100.0 | 172.9 | 100.0 |
| 2 0 2 | 2.5236 | 35.55 | 2 | 165.2 | 4.1 | 12.1 | 0.2 |
| 3 3 0 | 2.4092 | 37.29 | 4 | 77.8 | 1.6 | 51.6 | 8.0 |
| 2 0 −4 | 2.4086 | 37.30 | 2 | 390.8 | 20.7 | 33.8 | 1.7 |
| 3 3 −3 | 2.3325 | 38.57 | 4 | 95.9 | 2.3 | 80.9 | 18.4 |
| 0 6 0 | 2.2539 | 39.97 | 2 | 380.0 | 16.8 | 27.5 | 1.0 |
| 0 6 1 | 2.1807 | 41.37 | 4 | 58.6 | 0.7 | 28.9 | 2.1 |
| 0 0 4 | 2.1572 | 41.84 | 2 | 154.3 | 2.5 | 43.4 | 2.3 |
| 4 0 0 | 2.1378 | 42.24 | 2 | 400.9 | 16.5 | 47.4 | 2.7 |
| 1 3 3 | 2.1310 | 42.38 | 4 | 137.3 | 3.8 | 121.2 | 34.9 |
| 3 3 1 | 2.1216 | 42.58 | 4 | 125.4 | 3.2 | 37.2 | 3.3 |
| 1 3 −4 | 2.0889 | 43.28 | 4 | 194.4 | 7.4 | 32.5 | 2.4 |
| 4 0 −4 | 2.0444 | 44.27 | 2 | 0.8 | 0.0 | 67.8 | 5.1 |
| 2 6 −1 | 2.0384 | 44.41 | 4 | 128.8 | 3.1 | 8.9 | 0.2 |
| 3 3 −4 | 2.0355 | 44.47 | 4 | 115.8 | 2.5 | 78.1 | 13.4 |
| 0 6 2 | 1.9977 | 45.36 | 4 | 103.6 | 1.9 | 84.4 | 15.0 |
| 2 6 1 | 1.8593 | 48.95 | 4 | 111.3 | 1.8 | 42.9 | 3.4 |
| 3 3 2 | 1.8290 | 49.81 | 4 | 95.9 | 1.3 | 7.5 | 0.1 |
| 2 6 −3 | 1.8272 | 49.87 | 4 | 99.0 | 1.4 | 32.5 | 1.9 |
| 1 5 −4 | 1.7771 | 51.38 | 4 | 62.1 | 0.5 | 24.7 | 1.0 |
| 0 6 3 | 1.7741 | 51.47 | 4 | 225.2 | 6.7 | 109.3 | 20.4 |
| 3 3 −5 | 1.7520 | 52.16 | 4 | 113.1 | 1.6 | 31.9 | 1.7 |
| 1 3 4 | 1.7504 | 52.22 | 4 | 155.9 | 3.1 | 81.8 | 11.1 |
| 5 3 −3 | 1.7416 | 52.50 | 4 | 53.9 | 0.4 | 31.3 | 1.6 |
| 2 6 2 | 1.6810 | 54.55 | 4 | 183.0 | 3.9 | 80.9 | 10.2 |
| 5 3 −4 | 1.6599 | 55.30 | 4 | 95.8 | 1.0 | 20.7 | 0.7 |
| 2 0 4 | 1.6511 | 55.62 | 2 | 330.9 | 6.0 | 139.3 | 14.6 |
| 2 6 −4 | 1.6457 | 55.82 | 4 | 422.6 | 19.5 | 205.0 | 62.9 |
| 4 0 2 | 1.6446 | 55.86 | 2 | 208.7 | 2.4 | 172.7 | 22.3 |
| 4 6 −1 | 1.6212 | 56.74 | 4 | 107.6 | 1.2 | 61.6 | 5.5 |
| 4 6 −3 | 1.5998 | 57.56 | 4 | 137.1 | 1.9 | 21.4 | 0.7 |
| 5 3 0 | 1.5991 | 57.60 | 4 | 152.1 | 2.4 | 24.9 | 0.9 |
| 2 0 −6 | 1.5964 | 57.70 | 2 | 176.3 | 1.6 | 114.8 | 9.4 |
| 3 3 3 | 1.5762 | 58.51 | 4 | 58.3 | 0.3 | 45.9 | 2.9 |
| 4 0 −6 | 1.5605 | 59.16 | 2 | 151.2 | 1.1 | 14.0 | 0.1 |
| 0 6 4 | 1.5584 | 59.24 | 4 | 113.7 | 1.2 | 13.2 | 0.2 |
| 6 0 −4 | 1.5513 | 59.55 | 2 | 485.9 | 11.2 | 240.8 | 39.3 |
| 4 6 0 | 1.5511 | 59.55 | 4 | 416.8 | 16.4 | 207.6 | 58.4 |
| 5 3 −5 | 1.5374 | 60.14 | 4 | 58.5 | 0.3 | 41.4 | 2.3 |
| 4 6 −4 | 1.5143 | 61.15 | 4 | 112.9 | 1.1 | 63.4 | 5.2 |
| 3 3 −6 | 1.5126 | 61.23 | 4 | 128.7 | 1.5 | 23.1 | 0.7 |
| 1 9 0 | 1.4799 | 62.73 | 4 | 34.5 | 0.1 | 60.5 | 4.6 |
| 1 9 −1 | 1.4779 | 62.83 | 4 | 192.2 | 3.1 | 65.6 | 5.4 |
| 1 3 5 | 1.4754 | 62.95 | 4 | 108.4 | 1.0 | 40.3 | 2.0 |
| 2 6 −5 | 1.4652 | 63.43 | 4 | 81.5 | 0.5 | 39.7 | 1.9 |
| 1 3 −6 | 1.4533 | 64.02 | 4 | 265.5 | 5.7 | 99.9 | 12.2 |
| 4 6 1 | 1.4469 | 64.33 | 4 | 74.9 | 0.4 | 44.4 | 2.4 |
| 1 9 1 | 1.4401 | 64.67 | 4 | 127.8 | 1.3 | 94.1 | 10.6 |
| 0 0 6 | 1.4381 | 64.77 | 2 | 300.6 | 3.5 | 181.3 | 19.7 |
| 4 6 −5 | 1.4025 | 66.63 | 4 | 75.2 | 0.4 | 43.0 | 2.1 |
| 5 3 −6 | 1.4002 | 66.75 | 4 | 321.5 | 7.6 | 101.0 | 11.7 |
| 3 3 4 | 1.3697 | 68.44 | 4 | 226.0 | 3.6 | 83.7 | 7.8 |
| 1 9 2 | 1.3677 | 68.56 | 4 | 300.6 | 6.3 | 134.6 | 20.0 |
| 6 0 −6 | 1.3629 | 68.83 | 2 | 73.5 | 0.2 | 58.1 | 1.9 |
| 3 9 −1 | 1.3571 | 69.17 | 4 | 39.5 | 0.1 | 55.5 | 3.4 |
| 3 9 −2 | 1.3523 | 69.45 | 4 | 278.0 | 5.2 | 76.3 | 6.3 |

### Ordering F2-3

DFT's static cell, in C2, has a = 9.474, b = 13.466 and c = 9.574 Å, with α = 89.9°, β = 116.0° and γ = 90.0°. The thermal strain comes from the learned potential's phonons in twelve strained cells. To first order it is the elastic compliance times Σ E·γ/V, where E is a mode's energy with its zero-point part, γ its Grüneisen tensor and V the volume. At 300 K that gives 0.75%, 0.63% and 0.38% along a, b and c. The cell then has a = 9.545, b = 13.551 and c = 9.609 Å, with α = 89.9°, β = 116.3° and γ = 90.0°, which is 1.5% larger in volume. The fractional coordinates are left as DFT's.

#### Thermal motion

An atom of mass m has U = Σ E·e·e*/(m·ω²), averaged over the mesh's wave vectors and summed over the branches, where E is a mode's energy with its zero-point part and e the atom's part of its eigenvector. These come from the learned potential's harmonic phonons, on a mesh of 8×8×6. A finite mesh misses a little of the longest waves' motion. At 300 K the distinct sites have the following, in Å², with B = 8π²U for the mean.

| Element and Wyckoff letter | x | y | z | Least U | Middle | Greatest | Mean U | B |
| --- | --- | --- | --- | --- | --- | --- | --- | --- |
| O c | 0.3597 | 0.9205 | 0.5181 | 0.0090 | 0.0110 | 0.0175 | 0.0125 | 0.98 |
| O c | 0.1360 | 0.0859 | 0.4718 | 0.0091 | 0.0116 | 0.0178 | 0.0128 | 1.01 |
| O c | 0.6429 | 0.0784 | 0.9854 | 0.0086 | 0.0109 | 0.0202 | 0.0132 | 1.04 |
| O c | 0.8708 | 0.9038 | 0.0116 | 0.0085 | 0.0110 | 0.0179 | 0.0125 | 0.99 |
| O c | 0.4161 | 0.9366 | 0.8350 | 0.0074 | 0.0107 | 0.0150 | 0.0110 | 0.87 |
| O c | 0.5894 | 0.0621 | 0.6640 | 0.0071 | 0.0108 | 0.0162 | 0.0114 | 0.90 |
| O c | 0.6465 | 0.2446 | 0.4651 | 0.0093 | 0.0119 | 0.0211 | 0.0141 | 1.11 |
| O c | 0.6428 | 0.7455 | 0.9851 | 0.0085 | 0.0102 | 0.0188 | 0.0125 | 0.99 |
| O c | 0.4117 | 0.6032 | 0.8377 | 0.0070 | 0.0103 | 0.0147 | 0.0106 | 0.84 |
| O c | 0.5931 | 0.7364 | 0.6656 | 0.0078 | 0.0104 | 0.0152 | 0.0111 | 0.88 |
| O c | 0.4250 | 0.2733 | 0.8526 | 0.0068 | 0.0112 | 0.0154 | 0.0111 | 0.88 |
| O c | 0.5950 | 0.4061 | 0.6724 | 0.0087 | 0.0103 | 0.0156 | 0.0115 | 0.91 |
| P a | 0.5000 | 0.3395 | 0.0000 | 0.0059 | 0.0078 | 0.0088 | 0.0075 | 0.59 |
| V b | 0.5001 | 0.6592 | 0.4998 | 0.0064 | 0.0078 | 0.0087 | 0.0076 | 0.60 |
| Cu c | 0.7339 | 0.9799 | 0.8362 | 0.0080 | 0.0133 | 0.0165 | 0.0126 | 1.00 |
| Cu c | 0.2295 | 0.1819 | 0.3441 | 0.0085 | 0.0145 | 0.0177 | 0.0135 | 1.07 |
| Cu c | 0.2664 | 0.0188 | 0.6571 | 0.0085 | 0.0148 | 0.0166 | 0.0133 | 1.05 |
| Cu c | 0.7752 | 0.8161 | 0.1690 | 0.0085 | 0.0137 | 0.0170 | 0.0131 | 1.03 |
| Cu c | 0.5064 | 0.1686 | 0.7551 | 0.0094 | 0.0166 | 0.0289 | 0.0183 | 1.44 |
| Cu c | 0.4993 | 0.5044 | 0.2504 | 0.0094 | 0.0207 | 0.0250 | 0.0183 | 1.45 |
| Cu c | 0.2249 | 0.1505 | 0.8303 | 0.0086 | 0.0137 | 0.0154 | 0.0126 | 0.99 |
| Cu c | 0.2292 | 0.8477 | 0.3320 | 0.0082 | 0.0148 | 0.0186 | 0.0139 | 1.10 |
| Cu c | 0.5100 | 0.8357 | 0.7524 | 0.0093 | 0.0160 | 0.0235 | 0.0163 | 1.29 |
| As a | 0.5001 | 0.0080 | 0.9995 | 0.0065 | 0.0077 | 0.0081 | 0.0074 | 0.59 |
| As b | 0.5006 | 0.9903 | 0.4997 | 0.0060 | 0.0079 | 0.0092 | 0.0077 | 0.61 |
| As a | 0.5005 | 0.6758 | 0.0000 | 0.0060 | 0.0073 | 0.0080 | 0.0071 | 0.56 |
| Ta b | 0.5001 | 0.3202 | 0.5001 | 0.0068 | 0.0088 | 0.0089 | 0.0082 | 0.65 |

| T (K) | Mean U of O | Mean U of P | Mean U of V | Mean U of Cu | Mean U of As | Mean U of Ta |
| --- | --- | --- | --- | --- | --- | --- |
| 0 | 0.0037 | 0.0018 | 0.0017 | 0.0026 | 0.0014 | 0.0011 |
| 100 | 0.0054 | 0.0031 | 0.0030 | 0.0054 | 0.0028 | 0.0029 |
| 200 | 0.0086 | 0.0052 | 0.0053 | 0.0099 | 0.0051 | 0.0055 |
| 300 | 0.0120 | 0.0075 | 0.0076 | 0.0147 | 0.0074 | 0.0082 |
| 400 | 0.0156 | 0.0098 | 0.0100 | 0.0194 | 0.0098 | 0.0109 |
| 600 | 0.0229 | 0.0144 | 0.0149 | 0.0290 | 0.0145 | 0.0163 |
| 900 | 0.0341 | 0.0214 | 0.0222 | 0.0434 | 0.0217 | 0.0244 |

#### The strongest X-ray line, worked through

For 3 3 −2, d = 2.5499 Å, so 2θ = 35.17° and sin θ/λ = 0.1961 per Å. Each element's sum is over its atoms in the calculated cell of 48, and holds their phases and thermal factors.

| Element | f (electrons) | Sum, real part | Imaginary part |
| --- | --- | --- | --- |
| O | 5.69 | −2.696 | −0.633 |
| P | 10.42 | −0.970 | −0.096 |
| V | 17.13 | −0.963 | 0.150 |
| Cu | 23.67 | −16.451 | 0.027 |
| As | 26.37 | −2.888 | −0.119 |
| Ta | 61.91 | −0.940 | 0.253 |

Adding f times each sum gives |F| = 565.9 electrons. The line's strength is |F|² times the number of equivalent reflections, 4, times the Lorentz and polarisation factor (1 + cos²2θ)/(sin²θ·cos θ) = 19.2. Neutrons have the same form without the factor 1 + cos²2θ.

#### Lines

From 2θ = 3.1° to 70°, 79 distinct reflections reach 1% of the strongest for X-rays or for neutrons. Reflections that overlap are listed apart.

| h k l | d (Å) | 2θ (°) | Equivalents | X-ray F (electrons) | X-ray strength (strongest = 100) | Neutron F (fm) | Neutron strength (strongest = 100) |
| --- | --- | --- | --- | --- | --- | --- | --- |
| 0 0 1 | 8.6168 | 10.26 | 2 | 47.7 | 4.6 | 6.3 | 0.7 |
| 1 1 0 | 7.2367 | 12.22 | 4 | 28.8 | 2.3 | 5.9 | 0.9 |
| 1 1 −1 | 6.9714 | 12.69 | 4 | 51.2 | 6.9 | 5.8 | 0.8 |
| 0 2 1 | 5.3286 | 16.62 | 4 | 51.6 | 4.0 | 6.1 | 0.5 |
| 2 0 −1 | 4.7637 | 18.61 | 2 | 48.3 | 1.4 | 6.8 | 0.3 |
| 1 1 1 | 4.7378 | 18.71 | 4 | 61.6 | 4.5 | 6.8 | 0.5 |
| 0 0 2 | 4.3084 | 20.60 | 2 | 73.5 | 2.6 | 22.4 | 2.3 |
| 2 0 0 | 4.2794 | 20.74 | 2 | 61.8 | 1.8 | 6.6 | 0.2 |
| 2 0 −2 | 4.0667 | 21.84 | 2 | 114.3 | 5.6 | 17.3 | 1.2 |
| 1 3 0 | 3.9950 | 22.23 | 4 | 95.5 | 7.6 | 19.4 | 3.0 |
| 1 3 −1 | 3.9477 | 22.50 | 4 | 93.0 | 7.0 | 13.7 | 1.5 |
| 2 2 −1 | 3.8962 | 22.81 | 4 | 64.7 | 3.3 | 9.0 | 0.6 |
| 1 3 1 | 3.3695 | 26.43 | 4 | 41.5 | 1.0 | 29.6 | 5.0 |
| 1 3 −2 | 3.2859 | 27.12 | 4 | 63.8 | 2.2 | 7.2 | 0.3 |
| 0 4 1 | 3.1539 | 28.27 | 4 | 53.0 | 1.4 | 7.5 | 0.3 |
| 1 1 −3 | 3.0957 | 28.82 | 4 | 61.1 | 1.8 | 8.4 | 0.3 |
| 3 1 −1 | 3.0747 | 29.02 | 4 | 55.8 | 1.5 | 7.1 | 0.2 |
| 2 2 1 | 2.9641 | 30.13 | 4 | 52.6 | 1.2 | 7.4 | 0.2 |
| 2 2 −3 | 2.8209 | 31.69 | 4 | 50.6 | 1.0 | 7.1 | 0.2 |
| 2 4 −1 | 2.7603 | 32.41 | 4 | 55.8 | 1.2 | 9.5 | 0.4 |
| 1 3 2 | 2.6684 | 33.56 | 4 | 500.1 | 86.5 | 127.8 | 59.7 |
| 0 2 3 | 2.6453 | 33.86 | 4 | 56.7 | 1.1 | 7.7 | 0.2 |
| 1 3 −3 | 2.5994 | 34.48 | 4 | 118.4 | 4.6 | 81.6 | 23.2 |
| 3 3 −1 | 2.5875 | 34.64 | 4 | 130.4 | 5.5 | 122.3 | 51.5 |
| 3 3 −2 | 2.5499 | 35.17 | 4 | 565.9 | 100.0 | 172.7 | 100.0 |
| 2 0 2 | 2.5279 | 35.48 | 2 | 158.9 | 3.9 | 13.4 | 0.3 |
| 3 3 0 | 2.4122 | 37.24 | 4 | 74.5 | 1.5 | 50.5 | 7.7 |
| 2 0 −4 | 2.3968 | 37.49 | 2 | 391.0 | 20.7 | 33.3 | 1.6 |
| 3 3 −3 | 2.3238 | 38.72 | 4 | 94.9 | 2.3 | 80.7 | 18.3 |
| 0 6 0 | 2.2585 | 39.88 | 2 | 378.0 | 16.9 | 28.2 | 1.1 |
| 0 6 1 | 2.1852 | 41.28 | 4 | 46.5 | 0.5 | 28.9 | 2.1 |
| 0 0 4 | 2.1542 | 41.90 | 2 | 153.5 | 2.5 | 42.5 | 2.2 |
| 4 0 0 | 2.1397 | 42.20 | 2 | 405.4 | 17.1 | 48.0 | 2.8 |
| 1 3 3 | 2.1333 | 42.33 | 4 | 142.9 | 4.2 | 120.2 | 34.7 |
| 3 3 1 | 2.1258 | 42.49 | 4 | 123.1 | 3.1 | 35.4 | 3.0 |
| 1 3 −4 | 2.0837 | 43.39 | 4 | 189.3 | 7.0 | 32.1 | 2.4 |
| 2 6 −1 | 2.0405 | 44.36 | 4 | 127.8 | 3.0 | 5.5 | 0.1 |
| 4 0 −4 | 2.0334 | 44.52 | 2 | 3.0 | 0.0 | 65.0 | 4.6 |
| 3 3 −4 | 2.0265 | 44.68 | 4 | 119.0 | 2.6 | 79.6 | 13.8 |
| 0 6 2 | 2.0011 | 45.28 | 4 | 104.8 | 2.0 | 84.4 | 15.2 |
| 2 6 1 | 1.8634 | 48.84 | 4 | 109.0 | 1.8 | 44.0 | 3.6 |
| 3 3 2 | 1.8329 | 49.70 | 4 | 91.9 | 1.2 | 6.3 | 0.1 |
| 2 6 −3 | 1.8254 | 49.92 | 4 | 73.0 | 0.8 | 24.3 | 1.1 |
| 0 6 3 | 1.7762 | 51.40 | 4 | 229.2 | 7.0 | 111.2 | 21.3 |
| 1 3 4 | 1.7515 | 52.18 | 4 | 158.1 | 3.2 | 81.9 | 11.2 |
| 3 3 −5 | 1.7441 | 52.42 | 4 | 103.0 | 1.4 | 29.2 | 1.4 |
| 5 3 −3 | 1.7366 | 52.66 | 4 | 53.0 | 0.4 | 31.8 | 1.7 |
| 2 6 2 | 1.6847 | 54.42 | 4 | 177.6 | 3.7 | 77.7 | 9.5 |
| 5 3 −4 | 1.6532 | 55.54 | 4 | 101.3 | 1.1 | 22.8 | 0.8 |
| 2 0 4 | 1.6527 | 55.56 | 2 | 345.3 | 6.7 | 146.7 | 16.3 |
| 4 0 2 | 1.6478 | 55.74 | 2 | 206.5 | 2.4 | 170.5 | 21.9 |
| 2 6 −4 | 1.6430 | 55.92 | 4 | 421.8 | 19.6 | 206.8 | 64.2 |
| 4 6 −1 | 1.6223 | 56.70 | 4 | 93.3 | 0.9 | 59.7 | 5.2 |
| 5 3 0 | 1.6008 | 57.53 | 4 | 145.4 | 2.2 | 21.9 | 0.7 |
| 4 6 −3 | 1.5974 | 57.66 | 4 | 137.7 | 2.0 | 28.2 | 1.1 |
| 2 0 −6 | 1.5903 | 57.94 | 2 | 179.6 | 1.6 | 116.3 | 9.6 |
| 3 3 3 | 1.5793 | 58.39 | 4 | 24.0 | 0.1 | 44.8 | 2.8 |
| 0 6 4 | 1.5595 | 59.20 | 4 | 113.5 | 1.2 | 17.5 | 0.4 |
| 4 6 0 | 1.5534 | 59.46 | 4 | 417.5 | 16.7 | 208.8 | 59.5 |
| 4 0 −6 | 1.5519 | 59.52 | 2 | 149.6 | 1.1 | 13.8 | 0.1 |
| 6 0 −4 | 1.5451 | 59.81 | 2 | 483.3 | 11.1 | 241.5 | 39.5 |
| 5 3 −5 | 1.5301 | 60.45 | 4 | 21.7 | 0.0 | 42.1 | 2.4 |
| 4 6 −4 | 1.5106 | 61.32 | 4 | 108.5 | 1.1 | 60.4 | 4.8 |
| 3 3 −6 | 1.5059 | 61.53 | 4 | 130.9 | 1.5 | 23.0 | 0.7 |
| 1 9 0 | 1.4829 | 62.59 | 4 | 50.0 | 0.2 | 63.9 | 5.2 |
| 1 9 −1 | 1.4803 | 62.71 | 4 | 197.8 | 3.3 | 66.6 | 5.6 |
| 1 3 5 | 1.4758 | 62.93 | 4 | 86.8 | 0.6 | 38.1 | 1.8 |
| 2 6 −5 | 1.4621 | 63.58 | 4 | 91.7 | 0.7 | 39.9 | 2.0 |
| 1 3 −6 | 1.4498 | 64.19 | 4 | 274.2 | 6.1 | 108.1 | 14.3 |
| 4 6 1 | 1.4497 | 64.19 | 4 | 76.2 | 0.5 | 42.6 | 2.2 |
| 1 9 1 | 1.4433 | 64.51 | 4 | 110.5 | 1.0 | 89.9 | 9.8 |
| 0 0 6 | 1.4361 | 64.87 | 2 | 291.2 | 3.4 | 176.0 | 18.6 |
| 4 6 −5 | 1.3982 | 66.86 | 4 | 69.8 | 0.4 | 43.3 | 2.2 |
| 5 3 −6 | 1.3930 | 67.14 | 4 | 317.9 | 7.4 | 100.1 | 11.5 |
| 3 3 4 | 1.3721 | 68.31 | 4 | 219.9 | 3.4 | 81.0 | 7.3 |
| 1 9 2 | 1.3706 | 68.39 | 4 | 298.4 | 6.3 | 138.2 | 21.3 |
| 3 9 −1 | 1.3589 | 69.06 | 4 | 30.6 | 0.1 | 55.3 | 3.4 |
| 6 0 −6 | 1.3556 | 69.26 | 2 | 77.2 | 0.2 | 60.7 | 2.0 |
| 3 9 −2 | 1.3533 | 69.39 | 4 | 272.2 | 5.1 | 74.3 | 6.0 |

### Limits

As a test, six supercells were drawn from the harmonic phonons' own distribution of displacements, with zero-point motion. This is the rms force that the harmonic constants miss in them, as a share of the whole, at the first of 100, 300 and 600 K where it passes 40%. The test's supercell is smaller than the phonons', and has harmonic constants of its own. A large share need not shift an element's mean frequency much.

| T (K) | All atoms of ordering F2-12 | O | P | V | Cu | As | Ta |
| --- | --- | --- | --- | --- | --- | --- | --- |
| 600 | 39% | 39% | 24% | 27% | 53% | 26% | 30% |

| T (K) | All atoms of ordering F2-3 | O | P | V | Cu | As | Ta |
| --- | --- | --- | --- | --- | --- | --- | --- |
| 600 | 38% | 39% | 26% | 26% | 50% | 26% | 34% |

Texture, absorption, anomalous scattering and diffuse scattering are left out. Each ordering is periodic, so lines that come only from its order would be weaker, broader or absent in a disordered sample. For Cu in ordering F2-12 53% of the rms force isn't harmonic at 600 K, so that element's motion is rough from there. For Cu in ordering F2-3 50% of the rms force isn't harmonic at 600 K, so that element's motion is rough from there. No separate long-range electric term is added to the phonons, so the splitting of longitudinal from transverse optical modes is missing at Γ and rough near it.

## Local structure and the atoms' vibrations of polymorph F2

The phonons here are calculated in the learned interatomic potential that was used for the structure search.

Total scattering and X-ray absorption fine structure see distances between atoms, blurred by vibration. Neighbours tend to move together, so the blur is less than their separate motions would give. For two atoms joined by the unit vector d, the mean square relative displacement is σ² = d·U₁·d + d·U₂·d − 2⟨(d·u₁)(d·u₂)⟩, where U is an atom's own mean square displacement and the last term is summed over all the phonons with their phases.

Polymorph F2 is an ensemble of orderings. This covers ordering F2-12 (C2, 48 atoms) and ordering F2-3 (C2, 48 atoms), which stand for 91% and 7% of its weight at 300 K, each for itself and for any uncalculated orderings that are assigned to it.

### Ordering F2-12

The phonons are the learned potential's, from a supercell of 3408 atoms and a mesh of 8×8×6 wave vectors. Distances are those of its static structure, with no thermal expansion.

#### Near contacts

Each row is a set of contacts that symmetry makes equal, in the first shell of its two elements. Two elements are listed if their shortest distance is within 1.25 times the larger of their nearest-neighbour distances. A shell ends at the widest gap in their distances that begins within 1.35 times the shortest. σ² is in Å². The last column is the share of the two atoms' separate motion at 300 K that their moving together removes.

| Pair | Length (Å) | In the primitive cell | σ² at 20 K | σ² at 100 K | σ² at 200 K | σ² at 300 K | σ² at 450 K | σ² at 600 K | Correlation |
| --- | --- | --- | --- | --- | --- | --- | --- | --- | --- |
| P–O | 1.533 | 2 | 0.0016 | 0.0016 | 0.0016 | 0.0016 | 0.0017 | 0.0019 | 90% |
| P–O | 1.557 | 2 | 0.0017 | 0.0017 | 0.0017 | 0.0017 | 0.0019 | 0.0021 | 87% |
| V–O | 1.724 | 2 | 0.0018 | 0.0019 | 0.0019 | 0.0020 | 0.0024 | 0.0028 | 89% |
| V–O | 1.751 | 2 | 0.0019 | 0.0019 | 0.0020 | 0.0021 | 0.0024 | 0.0028 | 87% |
| Cu–O | 1.878 | 2 | 0.0027 | 0.0028 | 0.0031 | 0.0036 | 0.0047 | 0.0059 | 80% |
| Cu–O | 1.884 | 2 | 0.0027 | 0.0027 | 0.0031 | 0.0036 | 0.0046 | 0.0058 | 80% |
| Cu–O | 1.893 | 2 | 0.0026 | 0.0026 | 0.0030 | 0.0035 | 0.0045 | 0.0056 | 80% |
| Cu–O | 1.906 | 2 | 0.0027 | 0.0028 | 0.0031 | 0.0037 | 0.0049 | 0.0061 | 79% |
| Cu–O | 1.909 | 2 | 0.0027 | 0.0028 | 0.0032 | 0.0038 | 0.0050 | 0.0062 | 79% |
| Cu–O | 1.915 | 2 | 0.0027 | 0.0028 | 0.0032 | 0.0039 | 0.0051 | 0.0065 | 78% |
| Cu–O | 1.925 | 2 | 0.0031 | 0.0032 | 0.0037 | 0.0044 | 0.0059 | 0.0075 | 76% |
| Cu–O | 1.935 | 2 | 0.0029 | 0.0031 | 0.0037 | 0.0047 | 0.0062 | 0.0080 | 77% |
| Cu–O | 1.935 | 2 | 0.0030 | 0.0032 | 0.0039 | 0.0049 | 0.0066 | 0.0084 | 76% |
| Cu–O | 1.942 | 2 | 0.0030 | 0.0031 | 0.0036 | 0.0043 | 0.0057 | 0.0072 | 75% |
| Cu–O | 1.946 | 2 | 0.0032 | 0.0033 | 0.0039 | 0.0048 | 0.0064 | 0.0082 | 74% |
| Cu–O | 1.956 | 2 | 0.0029 | 0.0031 | 0.0039 | 0.0049 | 0.0066 | 0.0084 | 75% |
| Cu–O | 1.962 | 2 | 0.0031 | 0.0033 | 0.0039 | 0.0048 | 0.0064 | 0.0081 | 73% |
| Cu–O | 1.963 | 2 | 0.0031 | 0.0033 | 0.0038 | 0.0047 | 0.0063 | 0.0080 | 74% |
| Cu–O | 1.964 | 2 | 0.0030 | 0.0032 | 0.0038 | 0.0047 | 0.0063 | 0.0080 | 73% |
| Cu–O | 1.975 | 2 | 0.0031 | 0.0034 | 0.0042 | 0.0054 | 0.0073 | 0.0094 | 74% |
| Cu–O | 1.986 | 2 | 0.0032 | 0.0036 | 0.0047 | 0.0061 | 0.0084 | 0.0108 | 71% |
| Cu–O | 1.988 | 2 | 0.0032 | 0.0037 | 0.0048 | 0.0062 | 0.0086 | 0.0110 | 70% |
| As–O | 1.680 | 2 | 0.0016 | 0.0016 | 0.0016 | 0.0016 | 0.0018 | 0.0021 | 90% |
| As–O | 1.682 | 2 | 0.0016 | 0.0016 | 0.0016 | 0.0017 | 0.0019 | 0.0021 | 91% |
| As–O | 1.682 | 2 | 0.0016 | 0.0016 | 0.0016 | 0.0017 | 0.0019 | 0.0021 | 91% |
| As–O | 1.695 | 2 | 0.0016 | 0.0016 | 0.0016 | 0.0017 | 0.0019 | 0.0022 | 87% |
| As–O | 1.700 | 2 | 0.0016 | 0.0016 | 0.0016 | 0.0017 | 0.0020 | 0.0023 | 87% |
| As–O | 1.704 | 2 | 0.0016 | 0.0016 | 0.0017 | 0.0017 | 0.0020 | 0.0023 | 87% |
| Ta–O | 1.849 | 2 | 0.0016 | 0.0016 | 0.0016 | 0.0017 | 0.0020 | 0.0024 | 91% |
| Ta–O | 1.876 | 2 | 0.0016 | 0.0016 | 0.0017 | 0.0018 | 0.0021 | 0.0025 | 89% |

Where a shell is narrow, a measurement sees its thermal σ² and the static variance of its lengths added together. By kind, and split at any gap of over 0.2 Å, these are:

| Pair | Contacts in the primitive cell | Mean length (Å) | Static variance (Å²) | Thermal σ² at 20 K (Å²) | At 300 K | Range of lengths (Å) | Range of σ² at 300 K |
| --- | --- | --- | --- | --- | --- | --- | --- |
| P–O | 4 | 1.545 | 0.0001 | 0.0016 | 0.0017 | 1.533 to 1.557 | 0.0016 to 0.0017 |
| V–O | 4 | 1.737 | 0.0002 | 0.0019 | 0.0021 | 1.724 to 1.751 | 0.0020 to 0.0021 |
| Cu–O | 36 | 1.937 | 0.0011 | 0.0029 | 0.0046 | 1.878 to 1.988 | 0.0035 to 0.0062 |
| As–O | 12 | 1.691 | 0.0001 | 0.0016 | 0.0017 | 1.680 to 1.704 | 0.0016 to 0.0017 |
| Ta–O | 4 | 1.862 | 0.0002 | 0.0016 | 0.0018 | 1.849 to 1.876 | 0.0017 to 0.0018 |

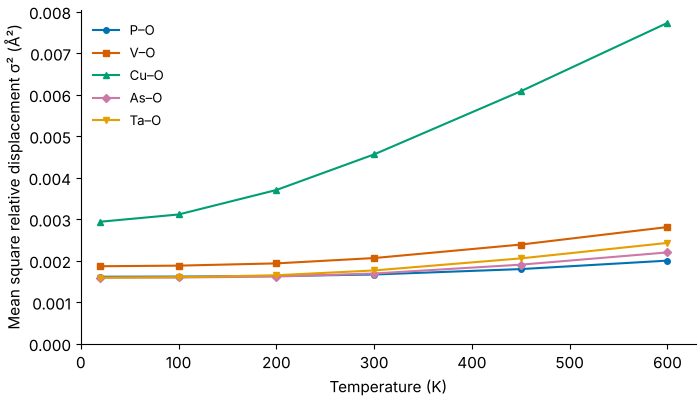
The mean σ² of each kind of near contact in ordering F2-12. A stiff bond has a small value that rises slowly.

#### Pair distribution

Every pair within 13.5 Å adds a Gaussian of variance σ² at its distance. With ρᵢⱼ(r) the pairs of two elements per Å and per atom, each counted from both of its atoms, ρ the atoms per Å³ and w an element's weight, G(r) = Σ wᵢ·wⱼ·ρᵢⱼ(r)/(⟨w⟩²·r) − 4πr·ρ. Here ρ = 1/11.885. For X-rays w is taken as the atomic number, and for neutrons it is the natural element's scattering length in pymatgen's table. That length is negative for V, whose pairs with the other elements give negative peaks. At 300 K, in 1/Å²:

| r (Å) | X-rays | neutrons |
| --- | --- | --- |
| 1.20 | −1.27 | −1.27 |
| 1.30 | −1.37 | −1.37 |
| 1.40 | −1.48 | −1.48 |
| 1.50 | −1.39 | −1.15 |
| 1.60 | −1.34 | −1.13 |
| 1.70 | 0.44 | 0.68 |
| 1.80 | −0.66 | −0.65 |
| 1.90 | 1.28 | 2.69 |
| 2.00 | −0.39 | 0.84 |
| 2.10 | −1.79 | −1.48 |
| 2.20 | −1.83 | −1.48 |
| 2.30 | −1.58 | −0.99 |
| 2.40 | −1.47 | −0.74 |
| 2.50 | −1.46 | −0.67 |
| 2.60 | −1.40 | −1.07 |
| 2.70 | −1.08 | −0.58 |
| 2.80 | −0.86 | −0.20 |
| 2.90 | −0.01 | −0.14 |
| 3.00 | 2.19 | 0.91 |
| 3.10 | 3.99 | 2.00 |
| 3.20 | 4.10 | 2.09 |
| 3.30 | 3.69 | 1.66 |
| 3.40 | 2.91 | 1.07 |
| 3.50 | 1.81 | 0.75 |
| 3.60 | 0.95 | 1.02 |
| 3.70 | 0.66 | 1.66 |
| 3.80 | 0.45 | 1.99 |
| 3.90 | −0.47 | 1.05 |
| 4.00 | −1.65 | −0.66 |
| 4.10 | −2.40 | −1.91 |
| 4.20 | −2.60 | −2.46 |
| 4.30 | −2.18 | −2.28 |
| 4.40 | −1.47 | −1.70 |
| 4.50 | −1.19 | −1.18 |
| 4.60 | −1.54 | −1.06 |
| 4.70 | −1.64 | −0.88 |
| 4.80 | −1.31 | −0.72 |
| 4.90 | −1.38 | −0.82 |
| 5.00 | −2.16 | −1.16 |
| 5.10 | −2.16 | −1.03 |
| 5.20 | −0.47 | 0.14 |
| 5.30 | 2.30 | 1.77 |
| 5.40 | 4.65 | 2.83 |
| 5.50 | 5.04 | 2.82 |
| 5.60 | 3.72 | 2.03 |
| 5.70 | 2.08 | 1.01 |
| 5.80 | 0.65 | 0.12 |
| 5.90 | −0.35 | −0.42 |
| 6.00 | −0.60 | −0.51 |
| 6.10 | −0.48 | −0.41 |
| 6.20 | −0.68 | −0.43 |
| 6.30 | −0.95 | −0.40 |
| 6.40 | −0.66 | −0.02 |
| 6.50 | 0.07 | 0.49 |
| 6.60 | 0.56 | 0.73 |
| 6.70 | 0.57 | 0.59 |
| 6.80 | 0.06 | 0.19 |
| 6.90 | −0.47 | −0.13 |
| 7.00 | −0.58 | −0.13 |
| 7.10 | −0.37 | 0.06 |
| 7.20 | −0.17 | 0.16 |
| 7.30 | −0.42 | −0.26 |
| 7.40 | −1.36 | −1.26 |
| 7.50 | −2.45 | −2.19 |
| 7.60 | −2.90 | −2.52 |
| 7.70 | −2.59 | −2.29 |
| 7.80 | −1.92 | −1.70 |
| 7.90 | −1.26 | −0.92 |
| 8.00 | −0.59 | −0.12 |

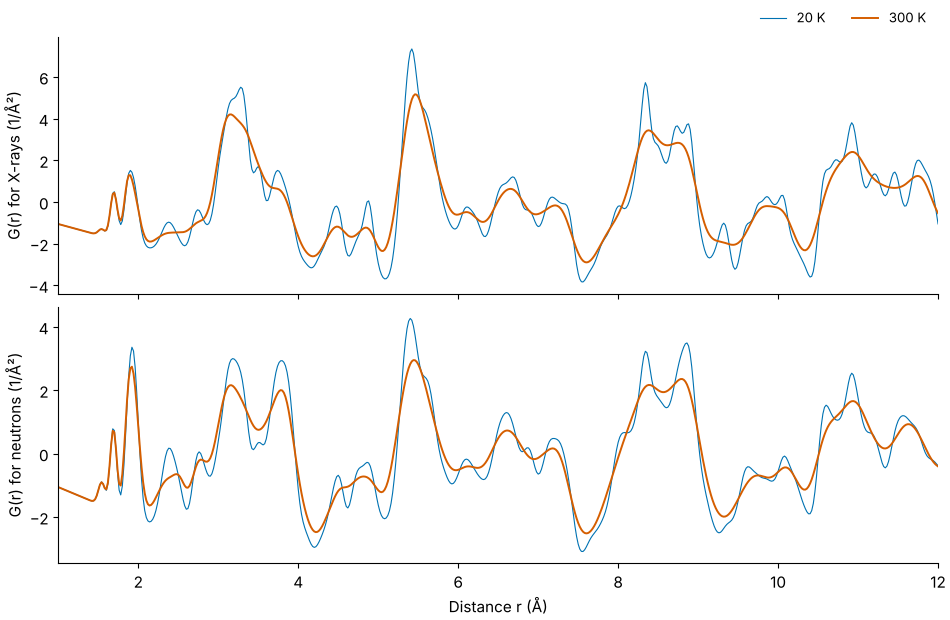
The reduced pair distribution function of ordering F2-12 at 20 and 300 K, weighted for X-rays and for neutrons. The peaks' widths come from harmonic vibration alone, with no instrument's blur.

#### Kinetic energies and isotopes

An atom's kinetic energy K is half of its share of every mode's energy, and its mean force constant is its mass times its mean square angular frequency. K exceeds the classical 3kT/2 by an amount that, when hot, goes as the force constant over the mass, so among one element's sites the stiffest draws the heavy isotopes most. Modes too soft to count elsewhere are given their classical energy here. For a nominal isotope one unit heavier than the element's mean mass m, whether or not it has one, ln β = (K/kT − 3/2)/(m + 1), to first order in the mass. For the first site below at 300 K that is (56.522/25.852 − 1.5)/(16.00 + 1) = 40.38×10⁻³. Between two phases at equilibrium the difference of their 1000 ln β is the vibrational part of the fractionation, per thousand. In the heaviest elements the nucleus's size matters more.

| Element | Atoms | Nearest neighbour (Å) | K at 20 K (meV) | K at 300 K | K at 600 K | Force constant (N/m) | 1000 ln β at 300 K | At 600 K |
| --- | --- | --- | --- | --- | --- | --- | --- | --- |
| O | 2 | 1.680 | 42.804 | 56.522 | 87.565 | 267 | 40.38 | 11.39 |
| O | 2 | 1.849 | 40.233 | 54.803 | 86.489 | 237 | 36.47 | 10.16 |
| O | 2 | 1.533 | 46.669 | 59.950 | 89.917 | 336 | 48.18 | 14.06 |
| O | 2 | 1.724 | 38.256 | 53.585 | 85.795 | 218 | 33.69 | 9.37 |
| O | 2 | 1.557 | 48.475 | 60.333 | 89.949 | 334 | 49.05 | 14.10 |
| O | 2 | 1.704 | 44.229 | 56.781 | 87.600 | 266 | 40.97 | 11.43 |
| O | 2 | 1.682 | 42.772 | 56.508 | 87.545 | 266 | 40.35 | 11.37 |
| O | 2 | 1.682 | 43.280 | 56.849 | 87.747 | 272 | 41.12 | 11.60 |
| O | 2 | 1.695 | 44.433 | 57.053 | 87.793 | 272 | 41.58 | 11.65 |
| O | 2 | 1.876 | 42.107 | 55.312 | 86.707 | 242 | 37.62 | 10.41 |
| O | 2 | 1.751 | 40.800 | 54.401 | 86.166 | 227 | 35.55 | 9.80 |
| O | 2 | 1.700 | 44.575 | 57.041 | 87.759 | 271 | 41.56 | 11.61 |
| P | 1 | 1.533 | 58.145 | 68.657 | 95.390 | 948 | 36.15 | 10.79 |
| V | 1 | 1.724 | 35.147 | 52.507 | 85.264 | 652 | 10.22 | 2.87 |
| Cu | 2 | 1.878 | 13.611 | 41.115 | 78.771 | 124 | 1.40 | 0.36 |
| Cu | 2 | 1.906 | 13.471 | 41.071 | 78.747 | 122 | 1.37 | 0.36 |
| Cu | 2 | 1.884 | 13.754 | 41.149 | 78.789 | 126 | 1.42 | 0.37 |
| Cu | 2 | 1.893 | 13.648 | 41.202 | 78.820 | 129 | 1.45 | 0.38 |
| Cu | 2 | 1.935 | 11.827 | 40.532 | 78.459 | 92 | 1.05 | 0.27 |
| Cu | 2 | 1.986 | 10.870 | 40.301 | 78.339 | 80 | 0.91 | 0.23 |
| Cu | 2 | 1.915 | 13.513 | 41.046 | 78.733 | 120 | 1.36 | 0.35 |
| Cu | 2 | 1.909 | 13.628 | 41.119 | 78.773 | 124 | 1.40 | 0.36 |
| Cu | 2 | 1.935 | 12.368 | 40.696 | 78.546 | 101 | 1.15 | 0.30 |
| As | 1 | 1.680 | 30.147 | 49.708 | 83.683 | 763 | 5.57 | 1.56 |
| As | 1 | 1.682 | 30.360 | 49.864 | 83.781 | 776 | 5.65 | 1.59 |
| As | 1 | 1.682 | 30.167 | 49.764 | 83.719 | 768 | 5.60 | 1.57 |
| Ta | 1 | 1.849 | 15.777 | 43.084 | 79.929 | 708 | 0.92 | 0.25 |

### Ordering F2-3

The phonons are the learned potential's, from a supercell of 3408 atoms and a mesh of 8×8×6 wave vectors. Distances are those of its static structure, with no thermal expansion.

#### Near contacts

Each row is a set of contacts that symmetry makes equal, in the first shell of its two elements. Two elements are listed if their shortest distance is within 1.25 times the larger of their nearest-neighbour distances. A shell ends at the widest gap in their distances that begins within 1.35 times the shortest. σ² is in Å². The last column is the share of the two atoms' separate motion at 300 K that their moving together removes.

| Pair | Length (Å) | In the primitive cell | σ² at 20 K | σ² at 100 K | σ² at 200 K | σ² at 300 K | σ² at 450 K | σ² at 600 K | Correlation |
| --- | --- | --- | --- | --- | --- | --- | --- | --- | --- |
| P–O | 1.537 | 2 | 0.0016 | 0.0016 | 0.0016 | 0.0016 | 0.0018 | 0.0020 | 91% |
| P–O | 1.552 | 2 | 0.0016 | 0.0017 | 0.0017 | 0.0017 | 0.0019 | 0.0021 | 87% |
| V–O | 1.716 | 2 | 0.0018 | 0.0018 | 0.0019 | 0.0020 | 0.0023 | 0.0027 | 89% |
| V–O | 1.761 | 2 | 0.0019 | 0.0019 | 0.0020 | 0.0021 | 0.0025 | 0.0029 | 85% |
| Cu–O | 1.878 | 2 | 0.0026 | 0.0027 | 0.0030 | 0.0035 | 0.0044 | 0.0056 | 81% |
| Cu–O | 1.887 | 2 | 0.0028 | 0.0029 | 0.0032 | 0.0038 | 0.0050 | 0.0063 | 79% |
| Cu–O | 1.893 | 2 | 0.0026 | 0.0027 | 0.0030 | 0.0035 | 0.0045 | 0.0057 | 80% |
| Cu–O | 1.906 | 2 | 0.0026 | 0.0027 | 0.0031 | 0.0037 | 0.0049 | 0.0061 | 78% |
| Cu–O | 1.907 | 2 | 0.0027 | 0.0028 | 0.0031 | 0.0038 | 0.0049 | 0.0061 | 79% |
| Cu–O | 1.911 | 2 | 0.0029 | 0.0029 | 0.0033 | 0.0040 | 0.0052 | 0.0065 | 79% |
| Cu–O | 1.918 | 2 | 0.0030 | 0.0031 | 0.0035 | 0.0042 | 0.0055 | 0.0070 | 77% |
| Cu–O | 1.925 | 2 | 0.0028 | 0.0030 | 0.0036 | 0.0044 | 0.0059 | 0.0075 | 79% |
| Cu–O | 1.929 | 2 | 0.0029 | 0.0030 | 0.0035 | 0.0043 | 0.0056 | 0.0071 | 76% |
| Cu–O | 1.934 | 2 | 0.0030 | 0.0032 | 0.0039 | 0.0048 | 0.0065 | 0.0083 | 76% |
| Cu–O | 1.950 | 2 | 0.0030 | 0.0031 | 0.0036 | 0.0044 | 0.0059 | 0.0075 | 75% |
| Cu–O | 1.950 | 2 | 0.0029 | 0.0031 | 0.0038 | 0.0048 | 0.0064 | 0.0082 | 77% |
| Cu–O | 1.966 | 2 | 0.0032 | 0.0033 | 0.0040 | 0.0049 | 0.0066 | 0.0084 | 72% |
| Cu–O | 1.976 | 2 | 0.0031 | 0.0034 | 0.0043 | 0.0055 | 0.0075 | 0.0097 | 73% |
| Cu–O | 1.983 | 2 | 0.0033 | 0.0035 | 0.0043 | 0.0054 | 0.0073 | 0.0093 | 71% |
| Cu–O | 1.998 | 2 | 0.0034 | 0.0037 | 0.0047 | 0.0060 | 0.0082 | 0.0105 | 66% |
| Cu–O | 2.009 | 2 | 0.0034 | 0.0040 | 0.0054 | 0.0072 | 0.0100 | 0.0130 | 66% |
| Cu–O | 2.014 | 2 | 0.0035 | 0.0041 | 0.0055 | 0.0073 | 0.0102 | 0.0132 | 66% |
| Cu–O | 2.271 | 2 | 0.0061 | 0.0079 | 0.0123 | 0.0173 | 0.0251 | 0.0330 | 39% |
| Cu–O | 2.311 | 2 | 0.0064 | 0.0087 | 0.0139 | 0.0197 | 0.0288 | 0.0379 | 31% |
| Cu–O | 2.317 | 2 | 0.0076 | 0.0113 | 0.0189 | 0.0271 | 0.0399 | 0.0527 | 23% |
| Cu–O | 2.318 | 2 | 0.0069 | 0.0095 | 0.0153 | 0.0217 | 0.0317 | 0.0419 | 33% |
| Cu–O | 2.338 | 2 | 0.0062 | 0.0084 | 0.0134 | 0.0189 | 0.0275 | 0.0363 | 34% |
| Cu–O | 2.349 | 2 | 0.0067 | 0.0090 | 0.0142 | 0.0201 | 0.0293 | 0.0387 | 34% |
| Cu–O | 2.376 | 2 | 0.0062 | 0.0086 | 0.0137 | 0.0194 | 0.0283 | 0.0373 | 28% |
| Cu–O | 2.396 | 2 | 0.0074 | 0.0111 | 0.0186 | 0.0267 | 0.0392 | 0.0519 | 20% |
| Cu–O | 2.403 | 2 | 0.0066 | 0.0095 | 0.0156 | 0.0223 | 0.0327 | 0.0432 | 25% |
| Cu–O | 2.403 | 2 | 0.0070 | 0.0101 | 0.0165 | 0.0236 | 0.0346 | 0.0457 | 24% |
| Cu–O | 2.404 | 2 | 0.0083 | 0.0130 | 0.0222 | 0.0321 | 0.0473 | 0.0626 | 11% |
| Cu–O | 2.411 | 2 | 0.0067 | 0.0098 | 0.0161 | 0.0229 | 0.0336 | 0.0444 | 21% |
| Cu–O | 2.417 | 2 | 0.0074 | 0.0108 | 0.0180 | 0.0258 | 0.0379 | 0.0501 | 18% |
| Cu–O | 2.425 | 2 | 0.0063 | 0.0084 | 0.0133 | 0.0188 | 0.0274 | 0.0361 | 33% |
| Cu–O | 2.442 | 2 | 0.0075 | 0.0116 | 0.0197 | 0.0284 | 0.0417 | 0.0552 | 18% |
| Cu–O | 2.460 | 2 | 0.0069 | 0.0097 | 0.0156 | 0.0223 | 0.0326 | 0.0431 | 30% |
| Cu–O | 2.475 | 2 | 0.0067 | 0.0090 | 0.0144 | 0.0204 | 0.0298 | 0.0393 | 30% |
| Cu–O | 2.492 | 2 | 0.0065 | 0.0091 | 0.0148 | 0.0210 | 0.0307 | 0.0406 | 27% |
| As–O | 1.680 | 2 | 0.0016 | 0.0016 | 0.0016 | 0.0016 | 0.0018 | 0.0021 | 90% |
| As–O | 1.685 | 2 | 0.0016 | 0.0016 | 0.0016 | 0.0017 | 0.0019 | 0.0022 | 90% |
| As–O | 1.686 | 2 | 0.0016 | 0.0016 | 0.0016 | 0.0017 | 0.0019 | 0.0022 | 91% |
| As–O | 1.695 | 2 | 0.0016 | 0.0016 | 0.0016 | 0.0017 | 0.0019 | 0.0022 | 88% |
| As–O | 1.697 | 2 | 0.0016 | 0.0016 | 0.0016 | 0.0017 | 0.0019 | 0.0022 | 88% |
| As–O | 1.703 | 2 | 0.0016 | 0.0016 | 0.0017 | 0.0018 | 0.0020 | 0.0023 | 88% |
| Ta–O | 1.849 | 2 | 0.0016 | 0.0016 | 0.0016 | 0.0017 | 0.0020 | 0.0024 | 91% |
| Ta–O | 1.875 | 2 | 0.0016 | 0.0016 | 0.0017 | 0.0018 | 0.0021 | 0.0024 | 89% |

Where a shell is narrow, a measurement sees its thermal σ² and the static variance of its lengths added together. By kind, and split at any gap of over 0.2 Å, these are:

| Pair | Contacts in the primitive cell | Mean length (Å) | Static variance (Å²) | Thermal σ² at 20 K (Å²) | At 300 K | Range of lengths (Å) | Range of σ² at 300 K |
| --- | --- | --- | --- | --- | --- | --- | --- |
| P–O | 4 | 1.544 | 0.0001 | 0.0016 | 0.0017 | 1.537 to 1.552 | 0.0016 to 0.0017 |
| V–O | 4 | 1.738 | 0.0005 | 0.0019 | 0.0021 | 1.716 to 1.761 | 0.0020 to 0.0021 |
| Cu–O from 1.88 Å | 36 | 1.941 | 0.0017 | 0.0030 | 0.0047 | 1.878 to 2.014 | 0.0035 to 0.0073 |
| Cu–O from 2.27 Å | 36 | 2.389 | 0.0035 | 0.0069 | 0.0227 | 2.271 to 2.492 | 0.0173 to 0.0321 |
| As–O | 12 | 1.691 | 0.0001 | 0.0016 | 0.0017 | 1.680 to 1.703 | 0.0016 to 0.0018 |
| Ta–O | 4 | 1.862 | 0.0002 | 0.0016 | 0.0018 | 1.849 to 1.875 | 0.0017 to 0.0018 |

#### Pair distribution

Every pair within 13.5 Å adds a Gaussian of variance σ² at its distance. With ρᵢⱼ(r) the pairs of two elements per Å and per atom, each counted from both of its atoms, ρ the atoms per Å³ and w an element's weight, G(r) = Σ wᵢ·wⱼ·ρᵢⱼ(r)/(⟨w⟩²·r) − 4πr·ρ. Here ρ = 1/11.868. For X-rays w is taken as the atomic number, and for neutrons it is the natural element's scattering length in pymatgen's table. That length is negative for V, whose pairs with the other elements give negative peaks. At 300 K, in 1/Å²:

| r (Å) | X-rays | neutrons |
| --- | --- | --- |
| 1.20 | −1.27 | −1.27 |
| 1.30 | −1.38 | −1.38 |
| 1.40 | −1.48 | −1.48 |
| 1.50 | −1.39 | −1.16 |
| 1.60 | −1.35 | −1.14 |
| 1.70 | 0.45 | 0.70 |
| 1.80 | −0.66 | −0.65 |
| 1.90 | 1.22 | 2.58 |
| 2.00 | −0.44 | 0.76 |
| 2.10 | −1.67 | −1.27 |
| 2.20 | −1.76 | −1.36 |
| 2.30 | −1.55 | −0.93 |
| 2.40 | −1.48 | −0.75 |
| 2.50 | −1.48 | −0.71 |
| 2.60 | −1.46 | −1.14 |
| 2.70 | −1.21 | −0.71 |
| 2.80 | −0.95 | −0.24 |
| 2.90 | 0.07 | −0.03 |
| 3.00 | 2.51 | 1.01 |
| 3.10 | 4.21 | 1.93 |
| 3.20 | 3.96 | 1.90 |
| 3.30 | 3.58 | 1.60 |
| 3.40 | 3.02 | 1.16 |
| 3.50 | 1.82 | 0.83 |
| 3.60 | 0.83 | 1.00 |
| 3.70 | 0.67 | 1.69 |
| 3.80 | 0.45 | 2.07 |
| 3.90 | −0.53 | 1.12 |
| 4.00 | −1.73 | −0.55 |
| 4.10 | −2.49 | −1.86 |
| 4.20 | −2.76 | −2.57 |
| 4.30 | −2.42 | −2.48 |
| 4.40 | −1.60 | −1.84 |
| 4.50 | −1.03 | −1.12 |
| 4.60 | −1.27 | −0.92 |
| 4.70 | −1.44 | −0.80 |
| 4.80 | −1.24 | −0.63 |
| 4.90 | −1.58 | −0.82 |
| 5.00 | −2.37 | −1.23 |
| 5.10 | −2.26 | −1.07 |
| 5.20 | −0.54 | 0.09 |
| 5.30 | 2.33 | 1.75 |
| 5.40 | 4.82 | 2.88 |
| 5.50 | 5.23 | 2.88 |
| 5.60 | 3.92 | 2.07 |
| 5.70 | 2.19 | 1.03 |
| 5.80 | 0.56 | 0.10 |
| 5.90 | −0.49 | −0.44 |
| 6.00 | −0.67 | −0.52 |
| 6.10 | −0.54 | −0.48 |
| 6.20 | −0.73 | −0.57 |
| 6.30 | −0.92 | −0.51 |
| 6.40 | −0.56 | −0.07 |
| 6.50 | 0.10 | 0.48 |
| 6.60 | 0.53 | 0.73 |
| 6.70 | 0.68 | 0.68 |
| 6.80 | 0.26 | 0.41 |
| 6.90 | −0.39 | 0.06 |
| 7.00 | −0.64 | −0.10 |
| 7.10 | −0.51 | −0.04 |
| 7.20 | −0.23 | −0.04 |
| 7.30 | −0.38 | −0.46 |
| 7.40 | −1.29 | −1.32 |
| 7.50 | −2.26 | −2.06 |
| 7.60 | −2.67 | −2.30 |
| 7.70 | −2.60 | −2.16 |
| 7.80 | −2.16 | −1.73 |
| 7.90 | −1.50 | −1.08 |
| 8.00 | −0.71 | −0.28 |

#### Kinetic energies and isotopes

An atom's kinetic energy K is half of its share of every mode's energy, and its mean force constant is its mass times its mean square angular frequency. K exceeds the classical 3kT/2 by an amount that, when hot, goes as the force constant over the mass, so among one element's sites the stiffest draws the heavy isotopes most. Modes too soft to count elsewhere are given their classical energy here. For a nominal isotope one unit heavier than the element's mean mass m, whether or not it has one, ln β = (K/kT − 3/2)/(m + 1), to first order in the mass. For the first site below at 300 K that is (56.002/25.852 − 1.5)/(16.00 + 1) = 39.19×10⁻³. Between two phases at equilibrium the difference of their 1000 ln β is the vibrational part of the fractionation, per thousand. In the heaviest elements the nucleus's size matters more.

| Element | Atoms | Nearest neighbour (Å) | K at 20 K (meV) | K at 300 K | K at 600 K | Force constant (N/m) | 1000 ln β at 300 K | At 600 K |
| --- | --- | --- | --- | --- | --- | --- | --- | --- |
| O | 2 | 1.686 | 42.164 | 56.002 | 87.231 | 257 | 39.19 | 11.01 |
| O | 2 | 1.716 | 38.753 | 53.772 | 85.906 | 221 | 34.12 | 9.50 |
| O | 2 | 1.685 | 42.533 | 56.386 | 87.476 | 264 | 40.07 | 11.29 |
| O | 2 | 1.537 | 46.582 | 59.893 | 89.851 | 334 | 48.05 | 13.99 |
| O | 2 | 1.697 | 44.153 | 56.871 | 87.688 | 269 | 41.17 | 11.53 |
| O | 2 | 1.703 | 43.298 | 56.220 | 87.276 | 258 | 39.69 | 11.06 |
| O | 2 | 1.849 | 40.889 | 55.095 | 86.643 | 241 | 37.13 | 10.34 |
| O | 2 | 1.680 | 43.172 | 56.858 | 87.772 | 273 | 41.14 | 11.62 |
| O | 2 | 1.695 | 45.608 | 57.781 | 88.215 | 283 | 43.24 | 12.13 |
| O | 2 | 1.761 | 40.712 | 54.224 | 86.039 | 223 | 35.15 | 9.65 |
| O | 2 | 1.552 | 46.855 | 59.419 | 89.444 | 321 | 46.97 | 13.53 |
| O | 2 | 1.875 | 43.441 | 56.054 | 87.110 | 252 | 39.31 | 10.87 |
| P | 1 | 1.537 | 57.992 | 68.595 | 95.338 | 945 | 36.07 | 10.76 |
| V | 1 | 1.716 | 34.982 | 52.431 | 85.224 | 649 | 10.17 | 2.86 |
| Cu | 2 | 1.906 | 13.917 | 41.132 | 78.776 | 125 | 1.41 | 0.37 |
| Cu | 2 | 1.878 | 13.602 | 41.195 | 78.817 | 129 | 1.45 | 0.38 |
| Cu | 2 | 1.887 | 13.220 | 40.964 | 78.689 | 116 | 1.31 | 0.34 |
| Cu | 2 | 1.893 | 13.936 | 41.307 | 78.877 | 135 | 1.52 | 0.40 |
| Cu | 2 | 2.009 | 10.805 | 40.169 | 78.267 | 72 | 0.83 | 0.21 |
| Cu | 2 | 1.925 | 11.917 | 40.688 | 78.546 | 101 | 1.14 | 0.30 |
| Cu | 2 | 1.907 | 13.869 | 41.195 | 78.813 | 129 | 1.45 | 0.38 |
| Cu | 2 | 1.929 | 13.013 | 40.830 | 78.615 | 108 | 1.23 | 0.32 |
| Cu | 2 | 1.934 | 11.906 | 40.555 | 78.471 | 93 | 1.06 | 0.27 |
| As | 1 | 1.685 | 30.232 | 49.778 | 83.727 | 769 | 5.60 | 1.57 |
| As | 1 | 1.686 | 29.898 | 49.601 | 83.616 | 754 | 5.51 | 1.54 |
| As | 1 | 1.680 | 30.530 | 49.932 | 83.824 | 781 | 5.68 | 1.60 |
| Ta | 1 | 1.849 | 15.645 | 43.070 | 79.923 | 706 | 0.91 | 0.25 |

### Limits

As a test, six supercells were drawn from the harmonic phonons' own distribution of displacements, with zero-point motion. This is the rms force that the harmonic constants miss in them, as a share of the whole, at the first of 100, 300 and 600 K where it passes 40%. The test's supercell is smaller than the phonons', and has harmonic constants of its own. A large share need not shift an element's mean frequency much.

| T (K) | All atoms of ordering F2-12 | O | P | V | Cu | As | Ta |
| --- | --- | --- | --- | --- | --- | --- | --- |
| 600 | 39% | 39% | 24% | 27% | 53% | 26% | 30% |

| T (K) | All atoms of ordering F2-3 | O | P | V | Cu | As | Ta |
| --- | --- | --- | --- | --- | --- | --- | --- |
| 600 | 38% | 39% | 26% | 26% | 50% | 26% | 34% |

The motion is harmonic, so the peaks are symmetric. These values have no error bar of their own. For Cu in ordering F2-12 53% of the rms force isn't harmonic at 600 K, so that element's motion is rough from there. For Cu in ordering F2-3 50% of the rms force isn't harmonic at 600 K, so that element's motion is rough from there. No separate long-range electric term is added to the phonons, so the splitting of longitudinal from transverse optical modes is missing at Γ and rough near it.

## Optical properties of TaVCu18As3PO24 in polymorph F2

Values are for ordering F2-12 (C2) alone. It stands for 91% of this polymorph's weight at 300 K, which includes any orderings that have no DFT of their own.

#### Set-up

The cell has 48 atoms, and these vectors in Å, which fix the axes x, y and z and all fractional coordinates: a₁ = (4.7506, -6.7181, -0.0025); a₂ = (4.7506, 6.7181, -0.0025); a₃ = (-4.2631, 0.0000, 8.6189). The ground state is that of r²SCAN+rVV10 in VASP, at 600 eV on a 3×3×2 mesh, with 418 valence electrons.

(This output is printed above, under “Charges and bonding of TaVCu18As3PO24 in polymorph F2”.)

Its density was then held while many empty bands were found on other meshes. ε₂ is the sum of the squared dipoles of all the vertical transitions at each energy, integrated by tetrahedra, and ε₁ follows from it by the Kramers–Kronig relation. This treats electrons and holes as independent, so it has no excitons, no local fields and no transitions that need a phonon. These are the optical run's main settings.

```
ENCUT = 600
NBANDS = 372
ISMEAR = -5
SIGMA = 0.03
METAGGA = R2SCAN
LUSE_VDW = True
BPARAM = 11.95
CPARAM = 0.0093
ICHARG = 11
LOPTICS = True
OMEGAMAX = 120
NEDOS = 12001
CSHIFT = 1e-06
```

#### Convergence

On the 2×2×2 mesh VASP's real part begins with the static tensor:

```
  frequency dependent      REAL DIELECTRIC FUNCTION (independent particle, no local field effects) density-density
     E(ev)        X           Y           Z          XY          YZ          ZX
    0.000000    7.300632    7.868666    7.983471   -0.000000   -0.000000   -0.533838
```

On the 3×3×3 mesh VASP's real part begins with the static tensor:

```
  frequency dependent      REAL DIELECTRIC FUNCTION (independent particle, no local field effects) density-density
     E(ev)        X           Y           Z          XY          YZ          ZX
    0.000000    7.252173    7.776610    7.954300   -0.000000   -0.000000   -0.495719
```

| Mesh | Distinct points | Bands | Complete to (eV) | Least direct gap (eV) | ε₁(0) along x | Along y | Along z | Mean |
| --- | --- | --- | --- | --- | --- | --- | --- | --- |
| 2×2×2 | 6 | 376 | 22.89 | 0.658 | 7.301 | 7.869 | 7.984 | 7.718 |
| 3×3×3 | 10 | 384 | 23.6 | 0.658 | 7.252 | 7.777 | 7.954 | 7.661 |

A run is complete up to its top band's lowest level, measured from the valence top. VASP rounds the number of bands up to suit its processors, so two meshes can have unlike numbers. The finer mesh is the one used from here on. As a check, the static limit was also summed directly from the dipoles at the mesh's points, as ε = 1 + (8π e²/V) Σ w r²/ΔE, where r² is the squared dipole as a mean over x, y and z, with e² = 14.400 eV Å, V = 550.00 Å³ and w each point's weight with its spins. That gives 7.661, against 7.661 from VASP. Up to 20 eV, where both runs are complete, this sum is 7.590 on the coarser mesh and 7.504 on the finer. The table shows how this sum and the oscillator strengths build up with the transitions' energy.

| Up to (eV) | ε₁(0) so far | Electrons' worth of strength |
| --- | --- | --- |
| 1 | 1.044 | 0.01 |
| 2 | 2.623 | 1.55 |
| 3 | 3.838 | 4.60 |
| 4 | 4.708 | 8.76 |
| 5 | 5.193 | 12.58 |
| 6 | 5.500 | 16.29 |
| 7 | 5.795 | 21.30 |
| 8 | 6.094 | 28.03 |
| 10 | 6.590 | 43.87 |
| 12 | 6.931 | 60.17 |
| 14 | 7.155 | 75.17 |
| 16 | 7.312 | 89.19 |
| 18 | 7.423 | 101.96 |
| 20 | 7.504 | 113.48 |
| 22 | 7.558 | 123.03 |
| 24 | 7.599 | 131.52 |
| 26 | 7.623 | 137.59 |
| 28 | 7.637 | 141.53 |
| 30 | 7.644 | 144.01 |
| all | 7.661 | 155.46 |

A complete set of bands would give about the cell's 418 electrons, so 263 are missing, all in transitions above 23.6 eV. One electron's strength at the energy ΔE adds (4π e² ħ²/mV)/ΔE² = 2.51 eV²/ΔE² to the static permittivity. So the permittivity here is too low, by at most 263 × 2.51/23.6² = 1.18, and by less as far as those transitions lie higher.

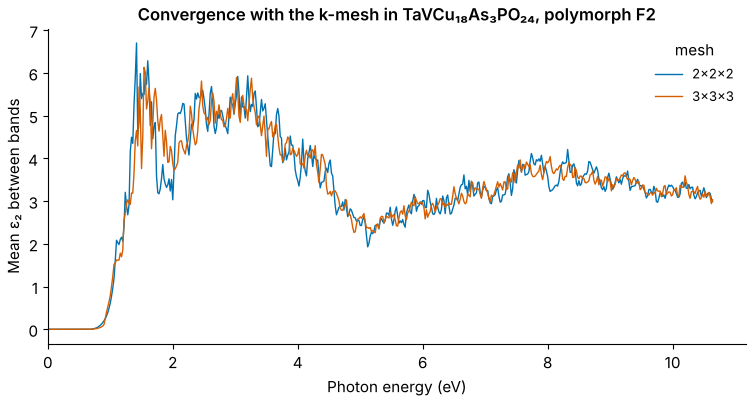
The mean ε₂ of transitions between bands on each k-mesh, as calculated, with no shift and no further smoothing.

#### The gap

The band edges were sought on the finer mesh and in a further run at the held density, at Γ and at the band edges' own points. These are VASP's levels in eV round the gap, where the edges and the least direct gap lie.

```
 k-point     1 :       0.0000    0.0000    0.0000
  band No.  band energies     occupation
    208       4.7850      2.00000
    209       4.8805      2.00000
    210       5.5385      0.00000
    211       5.9910      0.00000
```

So r²SCAN+rVV10 has the valence top at Γ and the conduction bottom at Γ, and its gap is 5.5385 − 4.8805 = 0.658 eV. The least direct gap is 0.658 eV, at Γ.

A semilocal functional tends to make gaps too narrow, so the levels were calculated again in the hybrid HSE06. A gap needs fewer k-points than a spectrum does. It was run at 500 eV on a 2×2×2 mesh, with the band edges' own points added at no weight where the mesh lacks them. r²SCAN was run first with the same settings and no rVV10, to give the starting orbitals and a gap to compare with.

```
 k-point     3 :       0.5000    0.5000    0.0000
  band No.  band energies     occupation
    208       4.8484      2.00000
    209       4.9151      2.00000
    210       5.8431      0.00000
    211       6.1089      0.00000
 k-point     1 :       0.0000    0.0000    0.0000
  band No.  band energies     occupation
    208       4.8133      2.00000
    209       4.9089      2.00000
    210       5.5764      0.00000
    211       6.0199      0.00000
```

Its gap is 5.5764 − 4.9151 = 0.661 eV, and its least direct gap among these few points 0.667 eV. The hybrid then took these settings and cycles.

```
ENCUT = 500
NBANDS = 232
GGA = PE
LHFCALC = True
HFSCREEN = 0.20787
PRECFOCK = Fast
```

```
       N       E                     dE             d eps       ncg     rms          rms(c)
DAV:   1    -0.337468635825E+03   -0.33747E+03   -0.10320E+01  4872   0.269E+01    0.893E+01
DAV:   2    -0.337093672105E+03    0.37496E+00   -0.40987E+00  4432   0.175E+01    0.906E+01
DAV:   3    -0.337160746672E+03   -0.67075E-01   -0.82274E-01  4920   0.520E+00    0.981E+01
DAV:   4    -0.337128021934E+03    0.32725E-01   -0.20002E-01  5184   0.395E+00    0.855E+01
DAV:   5    -0.337130750613E+03   -0.27287E-02   -0.43496E-02  4544   0.117E+00    0.709E+01
DAV:   6    -0.337123256397E+03    0.74942E-02   -0.98784E-03  3944   0.113E+00    0.576E+01
DAV:   7    -0.337121982441E+03    0.12740E-02   -0.27715E-03  2376   0.323E-01    0.460E+01
DAV:   8    -0.337120517369E+03    0.14651E-02   -0.13014E-03  1984   0.501E-01    0.360E+01
DAV:   9    -0.337120035483E+03    0.48189E-03   -0.12927E-03  1888   0.219E-01    0.285E+01
DAV:  10    -0.337119739606E+03    0.29588E-03   -0.63279E-04  1680   0.223E-01
   1 F= -.33711974E+03 E0= -.33711974E+03  d E =-.236686E-11
```

These are its levels at every point that was run.

```
 k-point     1 :       0.0000    0.0000    0.0000
  band No.  band energies     occupation
    208       3.9524      2.00000
    209       4.0276      2.00000
    210       5.7756      0.00000
    211       6.1455      0.00000
 k-point     2 :       0.5000    0.0000    0.0000
  band No.  band energies     occupation
    208       3.8596      2.00000
    209       3.9058      2.00000
    210       6.1025      0.00000
    211       6.2984      0.00000
 k-point     3 :       0.5000    0.5000    0.0000
  band No.  band energies     occupation
    208       3.9272      2.00000
    209       3.9760      2.00000
    210       6.0253      0.00000
    211       6.2467      0.00000
 k-point     4 :       0.0000    0.0000    0.5000
  band No.  band energies     occupation
    208       3.8002      2.00000
    209       3.8018      2.00000
    210       6.1704      0.00000
    211       6.2686      0.00000
 k-point     5 :       0.5000    0.0000    0.5000
  band No.  band energies     occupation
    208       3.8391      2.00000
    209       3.9245      2.00000
    210       6.1532      0.00000
    211       6.2845      0.00000
 k-point     6 :       0.5000    0.5000    0.5000
  band No.  band energies     occupation
    208       3.8283      2.00000
    209       3.8605      2.00000
    210       6.1546      0.00000
    211       6.3450      0.00000
```

The valence top lies at Γ and the conduction bottom at Γ, so the gap is 5.7756 − 4.0276 = 1.748 eV. Among these points the least direct gap is 1.748 eV, at Γ. At the same settings the hybrid thus changes the gap by +1.087 eV. Those settings, with no rVV10, a lower cutoff and fewer points, take the gap from r²SCAN+rVV10's 0.658 to 0.661 eV, which no error bar here covers. Against the gap of the spectrum's own bands, HSE06's lies 1.7480 − 0.6580 = 1.0900 eV higher. Moving all their empty levels up by that puts their least direct gap at 0.658 + 1.090 = 1.75 eV.

For an error bar both were run again on a 2×2×1 mesh. First r²SCAN, then HSE06:

```
 k-point     3 :       0.5000    0.5000    0.0000
  band No.  band energies     occupation
    208       4.8497      2.00000
    209       4.9230      2.00000
    210       5.8417      0.00000
    211       6.1087      0.00000
 k-point     1 :       0.0000    0.0000    0.0000
  band No.  band energies     occupation
    208       4.8159      2.00000
    209       4.9048      2.00000
    210       5.5781      0.00000
    211       6.0182      0.00000
```

```
 k-point     1 :       0.0000    0.0000    0.0000
  band No.  band energies     occupation
    208       3.9463      2.00000
    209       4.0223      2.00000
    210       5.7839      0.00000
    211       6.1543      0.00000
```

Here the gaps are 5.5781 − 4.9230 = 0.655 eV and 5.7839 − 4.0223 = 1.762 eV, so the hybrid's change is +1.107 eV. HSE06's gaps on the two meshes differ by |1.7480 − 1.7616| = 0.0136 eV.

Spin–orbit coupling was left out, since no p, d or f shell of arsenic or a heavier element makes up 5% of either band edge.

#### Which transitions are allowed

A transition's oscillator strength along an axis is f = ΔE |r|² / (ħ²/2m), with r the dipole between its two states, read from VASP's file WAVEDER. It is added up over degenerate levels, for one spin. ħ²/2m is 3.810 eV Å². Here and below, physical constants are CODATA's. V1 is the highest filled band and C1 the lowest empty one. Here a transition counts as allowed if f reaches 0.05 along some axis, as forbidden if it stays under 0.001, and as weak in between. These are the lowest at the points of the further run, among those from at most the 11 highest filled bands to at most the 7 lowest empty ones, with r²SCAN+rVV10's own energies.

At Γ:

| ΔE (eV) | From | To | r² along x, y, z (Å²) | f along x | f along y | f along z | Kind |
| --- | --- | --- | --- | --- | --- | --- | --- |
| 0.658 | V1 (Cu d 77% and O p 19%) | C1 (Cu d 56%, O p 15% and O s 12%) | 0.0063, 0.0000, 0.0093 | 0.0011 | 0.0000 | 0.0016 | weak |
| 0.753 | V2 (Cu d 77% and O p 19%) | C1 (Cu d 56%, O p 15% and O s 12%) | 0.0213, 0.0000, 0.0356 | 0.0042 | 0.0000 | 0.0070 | weak |
| 0.829 | V3 (Cu d 81% and O p 16%) | C1 (Cu d 56%, O p 15% and O s 12%) | 0.0011, 0.0000, 0.0050 | 0.0003 | 0.0000 | 0.0011 | weak |
| 0.852 | V4 (Cu d 80% and O p 13%) | C1 (Cu d 56%, O p 15% and O s 12%) | 0.0000, 0.1398, 0.0000 | 0.0000 | 0.0313 | 0.0000 | weak |
| 1.011 | V5 (Cu d 82% and O p 12%) | C1 (Cu d 56%, O p 15% and O s 12%) | 0.0395, 0.0000, 0.0285 | 0.0105 | 0.0000 | 0.0076 | weak |
| 1.032 | V6 (Cu d 83%) | C1 (Cu d 56%, O p 15% and O s 12%) | 0.0000, 0.0006, 0.0000 | 0.0000 | 0.0001 | 0.0000 | forbidden |
| 1.065 | V7 (Cu d 82% and O p 10%) | C1 (Cu d 56%, O p 15% and O s 12%) | 0.0014, 0.0000, 0.0361 | 0.0004 | 0.0000 | 0.0101 | weak |
| 1.090 | V8 (Cu d 79% and O p 11%) | C1 (Cu d 56%, O p 15% and O s 12%) | 0.0000, 0.0002, 0.0000 | 0.0000 | 0.0001 | 0.0000 | forbidden |
| 1.111 | V1 (Cu d 77% and O p 19%) | C2 (V d 65% and O p 14%) | 0.0044, 0.0000, 0.1719 | 0.0013 | 0.0000 | 0.0501 | allowed |
| 1.152 | V9 (Cu d 80% and O p 12%) | C1 (Cu d 56%, O p 15% and O s 12%) | 0.0000, 0.1220, 0.0000 | 0.0000 | 0.0369 | 0.0000 | weak |
| 1.206 | V2 (Cu d 77% and O p 19%) | C2 (V d 65% and O p 14%) | 0.0821, 0.0000, 0.0035 | 0.0260 | 0.0000 | 0.0011 | weak |
| 1.242 | V10 (Cu d 86%) | C1 (Cu d 56%, O p 15% and O s 12%) | 0.0418, 0.0000, 0.2680 | 0.0136 | 0.0000 | 0.0873 | allowed |

The lowest transition, at Γ, goes from Cu d 77% and O p 19% to Cu d 56%, O p 15% and O s 12%. It is weak, with f = 0.002 along z. The lowest allowed one at the points listed lies 0.453 eV higher, at Γ.

#### The spectrum

These are rows of VASP's imaginary part, every 0.1 eV and then every 0.5, on the 3×3×3 mesh, from just under the gap, before any shift.

```
  frequency dependent IMAGINARY DIELECTRIC FUNCTION (independent particle, no local field effects) density-density
     E(ev)      X         Y         Z        XY        YZ        ZX
    0.400000    0.000000    0.000000    0.000000    0.000000    0.000000    0.000000
    0.500000    0.000000    0.000000    0.000000    0.000000    0.000000    0.000000
    0.600000    0.000000    0.000000    0.000000    0.000000    0.000000    0.000000
    0.700000    0.001712    0.001100    0.002799    0.000000   -0.000000   -0.001926
    0.800000    0.020793    0.015091    0.035116    0.000000   -0.000000   -0.022758
    0.900000    0.072790    0.077124    0.144075    0.000000   -0.000000   -0.071369
    1.000000    0.479452    0.721791    1.145291    0.000000   -0.000000   -0.536567
    1.100000    1.040497    1.535647    2.297229    0.000000   -0.000000   -0.928931
    1.200000    0.967874    2.061415    2.265426    0.000000   -0.000000   -0.528942
    1.300000    1.308210    4.523395    2.721112   -0.000000   -0.000000   -0.455086
    1.400000    2.546273    5.438020    5.280708   -0.000000   -0.000000    0.110585
    1.500000    2.441720    2.773405    5.729092    0.000000   -0.000000   -1.352208
    1.600000    3.294737    6.392311    6.323347    0.000000   -0.000000   -2.023107
    1.700000    3.841304    5.107203    7.270449    0.000000   -0.000000   -2.253096
    1.800000    3.632935    4.655040    7.270350   -0.000000   -0.000000   -0.977098
    1.900000    2.903651    4.195176    5.943817   -0.000000   -0.000000   -0.361553
    2.000000    2.595658    4.117207    4.996355   -0.000000   -0.000000   -0.755449
    2.100000    3.466592    4.129344    5.899424   -0.000000   -0.000000   -0.869097
    2.200000    3.648842    4.337808    4.319601   -0.000000   -0.000000   -0.344953
    2.300000    5.033683    5.070701    4.950629   -0.000000   -0.000000   -0.584365
    2.400000    4.816590    5.050377    4.081280   -0.000000   -0.000000   -0.296210
    2.500000    5.612584    5.340213    4.141812   -0.000000   -0.000000   -0.236173
    2.600000    5.372638    5.141276    4.175748   -0.000000   -0.000000   -0.127332
    2.700000    6.063524    5.009246    4.287243   -0.000000   -0.000000   -0.452683
    2.800000    5.405097    5.118812    4.333632   -0.000000   -0.000000   -0.560787
    2.900000    6.260475    4.981749    3.552108   -0.000000   -0.000000   -0.507865
    3.000000    6.767789    5.728338    4.005634   -0.000000   -0.000000   -0.534512
    3.100000    5.564438    5.789584    5.054867   -0.000000   -0.000000   -0.096117
    3.200000    5.225011    5.089762    4.253909   -0.000000   -0.000000   -0.008539
    3.300000    6.229909    5.172642    4.143300   -0.000000   -0.000000    0.077273
    3.400000    5.048145    5.696938    3.703811   -0.000000   -0.000000   -0.037120
    3.500000    3.541861    4.705019    3.565081   -0.000000   -0.000000    0.274329
    3.600000    4.791171    4.944930    3.747197   -0.000000   -0.000000   -0.175930
    3.700000    4.669183    4.389113    3.673950   -0.000000   -0.000000    0.203478
    3.800000    5.261592    4.475330    3.671273   -0.000000   -0.000000    0.148006
    3.900000    4.705739    4.222227    3.247292   -0.000000   -0.000000    0.318342
    4.000000    4.590866    4.170227    3.489253   -0.000000   -0.000000    0.157383
    4.100000    5.087191    3.341800    2.774470   -0.000000   -0.000000    0.430588
    4.200000    4.589377    4.368813    3.011592   -0.000000   -0.000000    0.377299
    4.300000    4.592302    3.934402    2.963284   -0.000000   -0.000000    0.229206
    4.400000    4.973874    4.088239    3.062326   -0.000000   -0.000000    0.436416
    4.500000    3.435496    3.455131    2.640197   -0.000000   -0.000000    0.252671
    4.600000    3.671000    3.299990    2.786639   -0.000000   -0.000000    0.196490
    4.700000    3.431392    2.416552    2.552430   -0.000000   -0.000000    0.150523
    4.800000    3.267363    2.677740    2.195491   -0.000000   -0.000000    0.199417
    4.900000    2.801733    1.851053    2.125345   -0.000000   -0.000000   -0.004678
    5.000000    3.469468    2.242910    2.256798   -0.000000   -0.000000    0.220349
    5.100000    2.980501    2.001484    2.117317   -0.000000   -0.000000    0.043878
    5.200000    2.483864    2.404233    2.068515   -0.000000   -0.000000    0.180757
    5.300000    2.530921    2.380849    2.107478   -0.000000   -0.000000    0.149245
    5.400000    2.640331    2.416843    2.565508   -0.000000   -0.000000   -0.414802
    5.500000    2.845365    2.478695    2.422673   -0.000000   -0.000000   -0.086139
    5.600000    2.673276    2.289021    2.182916   -0.000000   -0.000000   -0.166362
    5.700000    2.882828    2.875193    3.219502   -0.000000   -0.000000   -0.240975
    5.800000    3.025620    2.564461    2.985285   -0.000000   -0.000000   -0.148840
    5.900000    3.034222    2.754001    2.934084   -0.000000   -0.000000    0.081044
    6.000000    2.887146    2.566633    3.419240   -0.000000   -0.000000    0.329063
    6.100000    2.505522    2.385913    3.212222   -0.000000   -0.000000    0.185919
    6.200000    2.416619    2.368101    3.418706   -0.000000   -0.000000    0.265057
    6.300000    2.803956    2.712184    3.635141   -0.000000   -0.000000    0.214944
    6.400000    2.652922    2.734313    3.348769   -0.000000   -0.000000    0.030070
    6.500000    3.287078    3.374352    3.442357   -0.000000   -0.000000    0.187988
    6.600000    2.867535    2.813288    3.269483   -0.000000   -0.000000    0.071532
    6.700000    2.814968    2.702256    3.347116   -0.000000   -0.000000    0.018475
    6.800000    2.989912    3.236876    3.983088   -0.000000   -0.000000    0.079833
    6.900000    2.697576    3.428131    3.594384   -0.000000   -0.000000   -0.051613
    7.000000    3.118150    3.223526    3.760447   -0.000000   -0.000000    0.148510
    7.100000    3.142545    2.924958    3.373577   -0.000000   -0.000000   -0.020830
    7.200000    3.186087    3.201288    4.035186   -0.000000   -0.000000   -0.049332
    7.300000    3.224487    3.341652    3.964228   -0.000000   -0.000000   -0.080247
    7.400000    3.270492    3.246442    4.019494   -0.000000   -0.000000   -0.205534
    7.500000    3.660643    3.410722    4.116690   -0.000000   -0.000000   -0.235457
    7.600000    3.582844    3.442525    4.482337   -0.000000   -0.000000   -0.214854
    7.700000    3.322896    3.653638    4.339126   -0.000000   -0.000000   -0.050134
    7.800000    3.305425    3.618556    3.823943   -0.000000   -0.000000    0.129835
    7.900000    3.393812    3.610395    3.817973   -0.000000   -0.000000   -0.027415
    8.000000    3.818106    3.713039    4.176471   -0.000000   -0.000000    0.017230
    8.100000    3.256277    3.779695    3.751732   -0.000000   -0.000000    0.247431
    8.200000    3.632817    3.868209    4.005000   -0.000000   -0.000000    0.154192
    8.300000    3.447021    3.846934    3.369230   -0.000000   -0.000000    0.035535
    8.400000    3.237484    3.926546    3.184482   -0.000000   -0.000000   -0.081075
    8.500000    3.341295    3.577655    3.559417   -0.000000   -0.000000    0.021521
    8.600000    3.144774    3.963818    3.132607   -0.000000   -0.000000    0.064612
    8.700000    3.351361    3.937392    3.561619   -0.000000   -0.000000    0.060727
    8.800000    3.502975    3.828035    3.445620   -0.000000   -0.000000   -0.134053
    8.900000    3.071484    3.620925    3.582411   -0.000000   -0.000000   -0.028673
    9.000000    3.290694    3.484101    3.783802   -0.000000   -0.000000    0.166151
    9.100000    3.541745    3.485129    3.680178   -0.000000   -0.000000    0.068839
    9.200000    3.363724    3.680184    3.749854   -0.000000   -0.000000    0.016234
    9.300000    3.358518    3.590094    3.652831   -0.000000   -0.000000    0.290766
    9.400000    3.514479    3.600201    3.457698   -0.000000   -0.000000    0.431812
    9.500000    3.124035    3.178863    3.632896   -0.000000   -0.000000    0.335641
    9.600000    2.697786    3.491531    3.313755   -0.000000   -0.000000    0.017667
    9.700000    2.818537    3.530692    3.368513   -0.000000   -0.000000    0.129996
    9.800000    2.933973    3.171088    3.604200   -0.000000   -0.000000    0.068897
    9.900000    2.962600    3.203298    3.185032   -0.000000   -0.000000   -0.097745
   10.000000    3.014654    3.014937    3.341095   -0.000000   -0.000000   -0.171465
   10.100000    3.158354    2.987135    3.103230   -0.000000   -0.000000   -0.134988
   10.200000    4.191447    3.249099    3.845833   -0.000000   -0.000000   -0.429767
   10.300000    3.496030    3.131674    3.200633   -0.000000   -0.000000   -0.162427
   10.400000    3.310827    3.296115    3.647588   -0.000000   -0.000000   -0.096502
   10.500000    2.913834    2.987094    3.302726   -0.000000   -0.000000   -0.110190
   10.600000    3.242797    3.101662    3.093084   -0.000000   -0.000000   -0.067797
   11.000000    3.120472    3.140554    2.777213   -0.000000   -0.000000    0.055477
   11.500000    2.760775    2.787141    2.696167   -0.000000   -0.000000    0.056569
   12.000000    2.410367    2.459893    2.917479   -0.000000   -0.000000    0.072939
   12.500000    2.480635    2.029884    2.430402   -0.000000   -0.000000   -0.066636
   13.000000    2.348030    2.050071    2.426619   -0.000000   -0.000000    0.042338
   13.500000    2.129921    1.911611    2.239991   -0.000000   -0.000000   -0.025699
   14.000000    2.208358    1.998132    2.259969   -0.000000   -0.000000   -0.167866
   14.500000    1.985703    2.005877    1.804272   -0.000000   -0.000000   -0.147758
   15.000000    1.835072    1.844262    1.851559   -0.000000   -0.000000   -0.084552
   15.500000    1.707674    1.692697    1.721698   -0.000000   -0.000000    0.005829
   16.000000    1.740741    1.714609    1.540764   -0.000000   -0.000000   -0.035591
   16.500000    1.494902    1.521145    1.435590   -0.000000   -0.000000    0.103037
   17.000000    1.371461    1.589339    1.341931   -0.000000   -0.000000    0.043294
   17.500000    1.504025    1.395444    1.243266   -0.000000   -0.000000    0.057643
   18.000000    1.425869    1.458856    1.377614   -0.000000   -0.000000   -0.047390
   18.500000    1.142136    1.259857    1.284434   -0.000000   -0.000000    0.024141
   19.000000    1.101906    1.156745    1.225832   -0.000000   -0.000000   -0.013782
   19.500000    1.105858    1.110107    1.239282   -0.000000   -0.000000   -0.091894
   20.000000    0.992651    1.045006    1.044489   -0.000000   -0.000000   -0.018157
   20.500000    0.968636    0.936339    1.025921   -0.000000   -0.000000    0.011523
   21.000000    0.865117    0.811304    0.895291   -0.000000   -0.000000    0.086577
   21.500000    0.915480    0.802784    0.920951   -0.000000   -0.000000   -0.007862
   22.000000    0.841376    0.720541    0.854671   -0.000000   -0.000000    0.045987
   22.500000    0.758736    0.737906    0.793677   -0.000000   -0.000000    0.078107
   23.000000    0.801644    0.731375    0.717001   -0.000000   -0.000000    0.058853
   23.500000    0.749783    0.675514    0.690909   -0.000000   -0.000000   -0.007741
```

Every transition under 30 eV was moved up by the 1.090 eV that brings the gap to HSE06's, with its dipole kept, and ε₁ was found again. That takes the mean static permittivity from 7.66 to 6.04, with principal values from 5.68 to 6.34.

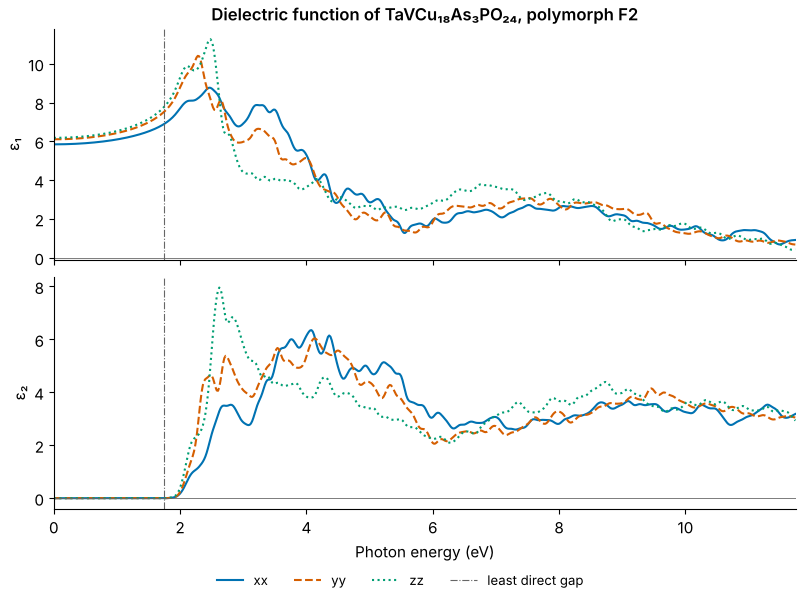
The real (top) and imaginary (bottom) diagonal parts of the dielectric tensor from independent transitions in r²SCAN+rVV10, moved up by 1.09 eV to HSE06's gap, smoothed by 0.05 eV.

The table gives the tensor that results, in the axes above, each value as a mean over 0.02 eV. The complex index is n + ik = √ε, the absorption coefficient is α = 4πk/λ, and the reflectance face on is |(√ε − 1)/(√ε + 1)|². In the table n, k and α are those of the mean of the tensor's diagonal, and R is the mean over its three principal polarisations.

| Energy (eV) | ε₁ xx | ε₁ yy | ε₁ zz | ε₁ xz | ε₂ xx | ε₂ yy | ε₂ zz | ε₂ xz | n | k | α (1/µm) | R (%) |
| --- | --- | --- | --- | --- | --- | --- | --- | --- | --- | --- | --- | --- |
| 0.0 | 5.84 | 6.10 | 6.18 | -0.28 | 0.00 | 0.00 | 0.00 | 0.00 | 2.458 | 0.000 | 0.00 | 17.8 |
| 0.5 | 5.90 | 6.18 | 6.26 | -0.29 | 0.00 | 0.00 | 0.00 | 0.00 | 2.472 | 0.000 | 0.00 | 18.0 |
| 0.8 | 6.00 | 6.30 | 6.39 | -0.31 | 0.00 | 0.00 | 0.00 | 0.00 | 2.496 | 0.000 | 0.00 | 18.3 |
| 0.9 | 6.04 | 6.36 | 6.45 | -0.32 | 0.00 | 0.00 | 0.00 | 0.00 | 2.507 | 0.000 | 0.00 | 18.4 |
| 1.0 | 6.10 | 6.42 | 6.53 | -0.33 | 0.00 | 0.00 | 0.00 | 0.00 | 2.520 | 0.000 | 0.00 | 18.6 |
| 1.1 | 6.16 | 6.50 | 6.61 | -0.35 | 0.00 | 0.00 | 0.00 | 0.00 | 2.535 | 0.000 | 0.00 | 18.8 |
| 1.2 | 6.22 | 6.59 | 6.72 | -0.36 | 0.00 | 0.00 | 0.00 | 0.00 | 2.552 | 0.000 | 0.00 | 19.1 |
| 1.3 | 6.31 | 6.70 | 6.83 | -0.38 | 0.00 | 0.00 | 0.00 | 0.00 | 2.572 | 0.000 | 0.00 | 19.3 |
| 1.4 | 6.40 | 6.83 | 6.98 | -0.41 | 0.00 | 0.00 | 0.00 | 0.00 | 2.595 | 0.000 | 0.00 | 19.7 |
| 1.5 | 6.51 | 6.98 | 7.14 | -0.44 | 0.00 | 0.00 | 0.00 | 0.00 | 2.622 | 0.000 | 0.00 | 20.0 |
| 1.6 | 6.64 | 7.16 | 7.35 | -0.48 | 0.00 | 0.00 | 0.00 | 0.00 | 2.655 | 0.000 | 0.00 | 20.5 |
| 1.7 | 6.80 | 7.39 | 7.61 | -0.53 | 0.00 | 0.00 | 0.00 | 0.00 | 2.695 | 0.000 | 0.00 | 21.0 |
| 1.8 | 7.01 | 7.68 | 7.96 | -0.61 | 0.00 | 0.00 | 0.00 | 0.00 | 2.748 | 0.001 | 0.01 | 21.7 |
| 1.9 | 7.28 | 8.10 | 8.46 | -0.74 | 0.02 | 0.02 | 0.04 | -0.03 | 2.819 | 0.005 | 0.10 | 22.6 |
| 2.0 | 7.73 | 8.82 | 9.36 | -1.01 | 0.13 | 0.16 | 0.27 | -0.13 | 2.938 | 0.031 | 0.63 | 24.1 |
| 2.1 | 8.12 | 9.49 | 10.04 | -1.14 | 0.56 | 0.83 | 1.30 | -0.63 | 3.039 | 0.148 | 3.14 | 25.5 |
| 2.2 | 8.06 | 9.70 | 9.52 | -0.47 | 1.04 | 1.55 | 2.27 | -0.89 | 3.027 | 0.267 | 5.96 | 25.7 |
| 2.3 | 8.33 | 11.24 | 9.81 | -0.41 | 1.16 | 2.99 | 2.48 | -0.62 | 3.149 | 0.350 | 8.17 | 27.2 |
| 2.4 | 8.61 | 8.50 | 10.78 | -0.32 | 1.39 | 4.34 | 3.09 | -0.41 | 3.085 | 0.476 | 11.58 | 27.2 |
| 2.5 | 8.76 | 7.89 | 11.68 | -1.58 | 2.57 | 5.47 | 5.56 | -0.19 | 3.156 | 0.718 | 18.21 | 28.9 |
| 2.6 | 8.79 | 7.72 | 9.54 | -1.38 | 2.77 | 3.00 | 6.63 | -1.52 | 3.025 | 0.684 | 18.02 | 27.2 |
| 2.7 | 7.75 | 7.73 | 6.09 | -0.11 | 3.45 | 6.55 | 6.48 | -2.05 | 2.850 | 0.964 | 26.37 | 28.0 |
| 2.8 | 7.41 | 6.56 | 6.53 | 0.94 | 3.87 | 5.32 | 7.42 | -2.00 | 2.795 | 0.991 | 28.12 | 28.0 |
| 2.9 | 6.80 | 5.95 | 5.09 | 0.64 | 3.44 | 4.54 | 6.93 | -0.99 | 2.617 | 0.949 | 27.90 | 25.8 |
| 3.0 | 6.88 | 5.67 | 4.16 | 0.23 | 2.82 | 3.93 | 5.70 | -0.53 | 2.502 | 0.829 | 25.22 | 23.6 |
| 3.1 | 7.23 | 5.87 | 4.30 | 0.55 | 2.55 | 3.91 | 4.94 | -0.72 | 2.523 | 0.753 | 23.66 | 23.2 |
| 3.2 | 8.07 | 6.84 | 4.04 | 0.87 | 3.49 | 4.13 | 5.53 | -0.61 | 2.646 | 0.829 | 26.87 | 25.4 |
| 3.3 | 7.92 | 6.66 | 4.20 | 0.40 | 3.68 | 4.50 | 4.42 | -0.36 | 2.626 | 0.800 | 26.75 | 24.2 |
| 3.4 | 6.89 | 6.15 | 3.82 | 0.38 | 4.65 | 5.14 | 4.82 | -0.54 | 2.555 | 0.953 | 32.83 | 24.9 |
| 3.5 | 8.03 | 6.53 | 4.36 | 0.34 | 5.08 | 5.38 | 4.24 | -0.32 | 2.674 | 0.917 | 32.52 | 25.4 |
| 3.6 | 6.96 | 4.62 | 3.92 | 0.40 | 5.89 | 5.03 | 4.22 | -0.28 | 2.489 | 1.014 | 37.00 | 24.5 |
| 3.7 | 6.91 | 5.24 | 4.18 | 0.13 | 5.72 | 5.29 | 4.35 | -0.20 | 2.541 | 1.007 | 37.76 | 24.9 |
| 3.8 | 5.68 | 4.83 | 4.09 | 0.10 | 6.08 | 4.88 | 4.22 | -0.41 | 2.438 | 1.038 | 39.97 | 24.2 |
| 3.9 | 5.63 | 4.88 | 3.28 | 0.29 | 5.46 | 4.92 | 4.07 | -0.58 | 2.372 | 1.015 | 40.14 | 23.4 |
| 4.0 | 5.24 | 5.38 | 3.59 | 0.87 | 6.13 | 5.05 | 3.66 | -0.42 | 2.406 | 1.027 | 41.65 | 23.8 |
| 4.1 | 4.47 | 4.97 | 3.85 | 0.66 | 6.93 | 6.13 | 3.99 | -0.58 | 2.412 | 1.178 | 48.95 | 25.8 |
| 4.2 | 4.12 | 3.86 | 4.25 | 0.73 | 5.37 | 5.99 | 4.81 | -0.07 | 2.327 | 1.157 | 49.27 | 25.1 |
| 4.3 | 4.66 | 3.68 | 3.59 | 0.66 | 5.38 | 5.27 | 4.60 | 0.00 | 2.283 | 1.113 | 48.51 | 24.1 |
| 4.4 | 2.76 | 3.35 | 2.82 | 0.30 | 6.06 | 5.14 | 4.23 | 0.02 | 2.111 | 1.218 | 54.33 | 24.3 |
| 4.5 | 2.72 | 2.97 | 3.14 | 0.62 | 4.77 | 5.56 | 3.65 | -0.02 | 2.056 | 1.133 | 51.69 | 22.6 |
| 4.6 | 3.62 | 2.71 | 3.18 | 0.41 | 3.97 | 5.14 | 3.96 | 0.33 | 2.069 | 1.053 | 49.10 | 21.5 |
| 4.7 | 3.43 | 2.21 | 2.85 | 0.42 | 4.76 | 4.98 | 3.81 | -0.13 | 2.020 | 1.118 | 53.26 | 22.2 |
| 4.8 | 3.13 | 1.81 | 2.40 | 0.59 | 4.72 | 4.33 | 3.45 | 0.30 | 1.907 | 1.092 | 53.12 | 21.0 |
| 4.9 | 3.52 | 2.55 | 2.67 | 0.48 | 5.01 | 4.46 | 3.59 | 0.14 | 2.018 | 1.078 | 53.55 | 21.4 |
| 5.0 | 2.83 | 2.23 | 2.76 | 0.25 | 4.79 | 4.38 | 3.33 | 0.25 | 1.939 | 1.074 | 54.45 | 20.8 |
| 5.1 | 3.06 | 1.91 | 2.41 | 0.31 | 4.77 | 4.16 | 3.57 | 0.15 | 1.911 | 1.091 | 56.38 | 20.9 |
| 5.2 | 2.95 | 2.24 | 2.83 | 0.38 | 5.29 | 3.45 | 3.02 | 0.40 | 1.926 | 1.018 | 53.63 | 19.5 |
| 5.3 | 2.42 | 2.32 | 2.50 | 0.16 | 4.86 | 4.46 | 2.95 | 0.38 | 1.893 | 1.081 | 58.07 | 20.4 |
| 5.4 | 1.61 | 1.32 | 2.55 | 0.08 | 4.45 | 3.89 | 2.95 | 0.20 | 1.733 | 1.086 | 59.42 | 20.1 |
| 5.5 | 1.50 | 1.34 | 2.57 | 0.15 | 5.02 | 3.94 | 3.12 | 0.47 | 1.763 | 1.142 | 63.68 | 21.2 |
| 5.6 | 1.56 | 1.42 | 2.50 | -0.09 | 3.53 | 3.43 | 2.65 | 0.27 | 1.660 | 0.965 | 54.75 | 17.4 |
| 5.7 | 1.68 | 1.27 | 2.58 | -0.15 | 3.64 | 3.23 | 2.76 | 0.18 | 1.665 | 0.964 | 55.69 | 17.5 |
| 5.8 | 1.89 | 1.55 | 2.47 | 0.02 | 3.45 | 2.42 | 2.49 | 0.17 | 1.641 | 0.849 | 49.94 | 14.8 |
| 5.9 | 1.42 | 1.51 | 2.70 | -0.08 | 3.24 | 2.64 | 2.23 | 0.18 | 1.608 | 0.841 | 50.29 | 14.9 |
| 6.0 | 2.13 | 1.79 | 2.82 | -0.07 | 2.85 | 1.85 | 2.13 | 0.02 | 1.650 | 0.689 | 41.92 | 12.1 |
| 6.1 | 1.81 | 2.36 | 3.02 | -0.18 | 3.33 | 2.24 | 2.28 | 0.10 | 1.724 | 0.759 | 46.90 | 14.2 |
| 6.2 | 1.83 | 2.29 | 2.88 | 0.02 | 2.97 | 2.03 | 2.15 | 0.02 | 1.683 | 0.707 | 44.42 | 12.9 |
| 6.3 | 1.93 | 2.59 | 3.29 | -0.02 | 2.49 | 2.30 | 2.11 | 0.17 | 1.743 | 0.659 | 42.09 | 12.8 |
| 6.4 | 2.47 | 2.67 | 3.56 | -0.20 | 2.75 | 2.45 | 2.24 | 0.13 | 1.833 | 0.677 | 43.90 | 13.9 |
| 6.5 | 2.40 | 2.69 | 3.48 | -0.11 | 2.72 | 2.49 | 2.60 | -0.40 | 1.833 | 0.710 | 46.78 | 14.1 |
| 6.6 | 2.41 | 2.53 | 3.43 | -0.01 | 2.96 | 2.49 | 2.45 | -0.10 | 1.820 | 0.724 | 48.40 | 14.3 |
| 6.7 | 2.46 | 2.88 | 3.76 | 0.05 | 2.81 | 2.44 | 2.28 | -0.18 | 1.867 | 0.672 | 45.65 | 14.2 |
| 6.8 | 2.43 | 2.54 | 3.58 | 0.22 | 2.81 | 2.57 | 2.95 | -0.20 | 1.847 | 0.751 | 51.78 | 14.9 |
| 6.9 | 2.39 | 2.94 | 3.80 | 0.38 | 3.02 | 2.66 | 3.08 | -0.09 | 1.905 | 0.767 | 53.62 | 15.8 |
| 7.0 | 2.20 | 2.57 | 3.61 | 0.30 | 3.10 | 2.78 | 3.05 | 0.13 | 1.854 | 0.803 | 57.00 | 15.9 |
| 7.1 | 1.95 | 2.45 | 3.44 | 0.19 | 2.80 | 2.51 | 3.37 | 0.31 | 1.805 | 0.801 | 57.66 | 15.2 |
| 7.2 | 2.34 | 2.93 | 3.62 | 0.14 | 2.52 | 2.43 | 3.24 | 0.20 | 1.870 | 0.730 | 53.24 | 14.7 |
| 7.3 | 2.33 | 2.92 | 3.56 | -0.04 | 2.43 | 2.42 | 3.53 | 0.24 | 1.870 | 0.747 | 55.30 | 14.9 |
| 7.4 | 2.44 | 3.06 | 2.92 | -0.01 | 2.69 | 2.68 | 3.58 | 0.20 | 1.858 | 0.803 | 60.21 | 15.7 |
| 7.5 | 2.78 | 3.06 | 2.94 | -0.08 | 2.76 | 2.77 | 3.27 | 0.06 | 1.881 | 0.780 | 59.31 | 15.6 |
| 7.6 | 2.48 | 2.99 | 3.03 | -0.14 | 3.17 | 3.23 | 3.37 | 0.17 | 1.891 | 0.861 | 66.33 | 16.9 |
| 7.7 | 2.62 | 2.70 | 3.39 | 0.02 | 2.97 | 2.91 | 3.46 | 0.14 | 1.892 | 0.822 | 64.18 | 16.3 |
| 7.8 | 2.55 | 3.00 | 3.44 | -0.04 | 2.93 | 2.78 | 3.49 | 0.05 | 1.908 | 0.804 | 63.57 | 16.2 |
| 7.9 | 2.36 | 2.97 | 2.93 | -0.15 | 2.91 | 3.22 | 3.86 | 0.06 | 1.881 | 0.885 | 70.87 | 17.1 |
| 8.0 | 2.53 | 2.57 | 2.86 | -0.01 | 2.71 | 3.32 | 3.63 | -0.03 | 1.847 | 0.871 | 70.66 | 16.6 |
| 8.1 | 2.53 | 2.31 | 2.83 | -0.06 | 3.05 | 3.12 | 3.77 | 0.14 | 1.837 | 0.903 | 74.10 | 17.1 |
| 8.2 | 2.72 | 2.74 | 2.92 | -0.19 | 3.21 | 2.79 | 3.37 | 0.01 | 1.869 | 0.836 | 69.50 | 16.3 |
| 8.3 | 2.52 | 2.79 | 2.97 | -0.10 | 3.12 | 3.07 | 3.99 | -0.03 | 1.888 | 0.898 | 75.54 | 17.4 |
| 8.4 | 2.64 | 2.74 | 2.82 | -0.15 | 3.25 | 3.25 | 3.86 | -0.08 | 1.889 | 0.913 | 77.73 | 17.7 |
| 8.5 | 2.68 | 2.84 | 2.78 | 0.00 | 3.23 | 3.16 | 4.04 | -0.20 | 1.898 | 0.915 | 78.84 | 17.8 |
| 8.6 | 2.66 | 2.98 | 2.74 | 0.02 | 3.68 | 3.41 | 4.20 | -0.19 | 1.933 | 0.973 | 84.85 | 19.0 |
| 8.7 | 2.30 | 2.69 | 2.47 | 0.12 | 3.65 | 3.39 | 4.44 | -0.24 | 1.877 | 1.019 | 89.82 | 19.4 |
| 8.8 | 2.08 | 2.60 | 1.87 | 0.23 | 3.39 | 3.68 | 4.42 | -0.02 | 1.815 | 1.055 | 94.06 | 19.7 |
| 8.9 | 2.26 | 2.51 | 2.05 | 0.23 | 3.36 | 3.59 | 3.88 | 0.16 | 1.808 | 0.998 | 89.98 | 18.6 |
| 9.0 | 2.09 | 2.45 | 1.91 | -0.02 | 3.37 | 3.57 | 3.75 | -0.10 | 1.776 | 1.003 | 91.51 | 18.5 |
| 9.1 | 2.03 | 2.56 | 1.76 | 0.33 | 3.82 | 3.74 | 4.20 | 0.07 | 1.812 | 1.081 | 99.70 | 20.3 |
| 9.2 | 2.02 | 2.14 | 1.65 | 0.01 | 3.41 | 3.77 | 3.83 | 0.24 | 1.745 | 1.052 | 98.05 | 19.2 |
| 9.3 | 1.79 | 2.11 | 1.28 | -0.16 | 3.70 | 3.79 | 3.93 | 0.10 | 1.718 | 1.107 | 104.36 | 20.4 |
| 9.4 | 1.87 | 2.53 | 1.53 | -0.04 | 3.53 | 4.01 | 3.50 | 0.03 | 1.754 | 1.050 | 100.00 | 19.3 |
| 9.5 | 1.76 | 1.69 | 1.46 | 0.12 | 3.38 | 4.00 | 3.28 | -0.03 | 1.666 | 1.067 | 102.75 | 19.2 |
| 9.6 | 1.46 | 1.99 | 1.34 | 0.02 | 3.35 | 3.80 | 3.51 | 0.02 | 1.657 | 1.073 | 104.39 | 19.3 |
| 9.7 | 1.56 | 1.41 | 1.74 | -0.07 | 3.19 | 3.90 | 3.21 | 0.03 | 1.635 | 1.050 | 103.24 | 18.7 |
| 9.8 | 1.72 | 1.38 | 1.50 | -0.11 | 3.50 | 4.00 | 3.50 | -0.05 | 1.659 | 1.105 | 109.73 | 20.0 |
| 9.9 | 1.40 | 1.25 | 1.76 | 0.14 | 3.32 | 3.71 | 3.41 | -0.09 | 1.620 | 1.074 | 107.77 | 19.2 |
| 10.0 | 1.53 | 1.23 | 1.92 | 0.15 | 3.21 | 3.62 | 3.69 | -0.06 | 1.643 | 1.067 | 108.17 | 19.2 |
| 10.1 | 1.47 | 1.19 | 1.36 | 0.10 | 3.09 | 3.36 | 3.61 | 0.14 | 1.574 | 1.066 | 109.12 | 18.9 |
| 10.2 | 1.70 | 1.36 | 1.46 | 0.02 | 3.52 | 3.48 | 3.54 | 0.08 | 1.632 | 1.076 | 111.23 | 19.3 |
| 10.3 | 1.25 | 1.30 | 1.57 | 0.06 | 3.41 | 3.63 | 3.82 | -0.01 | 1.620 | 1.118 | 116.68 | 20.1 |
| 10.4 | 1.14 | 1.08 | 1.28 | 0.12 | 3.32 | 3.55 | 3.68 | 0.24 | 1.561 | 1.127 | 118.81 | 20.2 |
| 10.5 | 0.88 | 0.92 | 1.40 | -0.08 | 3.41 | 3.48 | 3.50 | 0.42 | 1.531 | 1.131 | 120.35 | 20.3 |
| 10.6 | 0.91 | 1.12 | 1.20 | -0.35 | 3.10 | 3.19 | 3.72 | 0.26 | 1.513 | 1.102 | 118.45 | 19.6 |
| 10.7 | 1.12 | 1.14 | 0.94 | -0.19 | 2.69 | 3.47 | 3.30 | 0.03 | 1.483 | 1.063 | 115.28 | 18.7 |
| 10.8 | 1.42 | 0.85 | 1.20 | -0.24 | 2.86 | 3.42 | 3.30 | 0.08 | 1.509 | 1.058 | 115.77 | 18.7 |
| 10.9 | 1.43 | 0.79 | 0.98 | -0.28 | 2.90 | 3.11 | 3.50 | 0.02 | 1.485 | 1.067 | 117.86 | 18.9 |
| 11.0 | 1.38 | 0.85 | 0.84 | -0.23 | 3.04 | 3.22 | 3.25 | -0.11 | 1.476 | 1.074 | 119.78 | 19.1 |
| 11.1 | 1.51 | 0.85 | 1.03 | -0.07 | 3.15 | 3.06 | 3.41 | -0.13 | 1.505 | 1.066 | 119.93 | 18.9 |
| 11.2 | 1.39 | 0.99 | 1.07 | -0.19 | 3.31 | 3.17 | 3.25 | -0.19 | 1.515 | 1.070 | 121.52 | 19.0 |
| 11.3 | 1.04 | 0.75 | 0.77 | -0.14 | 3.76 | 3.11 | 3.68 | -0.35 | 1.495 | 1.176 | 134.66 | 21.4 |
| 11.4 | 0.91 | 0.83 | 0.84 | 0.07 | 3.42 | 3.06 | 3.19 | -0.18 | 1.449 | 1.113 | 128.58 | 19.9 |
| 11.5 | 0.56 | 0.82 | 0.56 | 0.12 | 3.14 | 3.14 | 3.43 | -0.06 | 1.405 | 1.152 | 134.22 | 21.0 |
| 11.6 | 0.81 | 0.89 | 0.56 | 0.06 | 3.03 | 3.13 | 3.32 | -0.13 | 1.414 | 1.117 | 131.30 | 20.1 |
| 11.7 | 0.85 | 0.66 | 0.27 | 0.09 | 3.10 | 3.02 | 2.96 | -0.03 | 1.356 | 1.117 | 132.40 | 20.3 |
| 12.0 | 0.51 | 0.59 | 0.56 | 0.11 | 3.17 | 2.94 | 2.50 | 0.17 | 1.318 | 1.089 | 132.48 | 19.6 |
| 12.5 | 0.49 | 0.69 | 0.53 | 0.16 | 2.80 | 2.88 | 2.99 | -0.04 | 1.326 | 1.090 | 138.09 | 19.6 |
| 13.0 | 0.50 | 0.46 | 0.65 | -0.02 | 2.82 | 2.58 | 2.91 | 0.19 | 1.296 | 1.068 | 140.71 | 19.1 |
| 13.5 | 0.44 | 0.10 | 0.12 | -0.15 | 2.33 | 2.20 | 2.60 | -0.04 | 1.141 | 1.040 | 142.31 | 19.5 |
| 14.0 | 0.53 | 0.26 | 0.34 | -0.06 | 2.31 | 2.06 | 2.65 | -0.04 | 1.171 | 0.998 | 141.60 | 18.0 |
| 14.5 | 0.33 | 0.40 | 0.09 | -0.04 | 2.06 | 2.00 | 2.15 | -0.02 | 1.086 | 0.953 | 140.00 | 17.4 |
| 15.0 | 0.21 | 0.42 | -0.01 | -0.01 | 2.14 | 2.23 | 2.19 | -0.19 | 1.096 | 0.998 | 151.76 | 18.8 |
| 15.5 | 0.15 | 0.24 | -0.12 | 0.15 | 1.81 | 2.15 | 2.02 | -0.14 | 1.020 | 0.975 | 153.22 | 19.0 |
| 16.0 | 0.12 | 0.05 | 0.11 | 0.16 | 1.96 | 1.96 | 1.83 | 0.01 | 1.003 | 0.957 | 155.11 | 18.6 |
| 16.5 | 0.10 | 0.14 | 0.12 | 0.10 | 1.82 | 1.82 | 1.75 | -0.03 | 0.981 | 0.917 | 153.33 | 17.7 |
| 17.0 | 0.17 | 0.09 | -0.16 | 0.08 | 1.65 | 1.78 | 1.68 | -0.04 | 0.932 | 0.914 | 157.47 | 18.5 |
| 17.5 | 0.09 | 0.01 | 0.02 | 0.13 | 1.69 | 1.59 | 1.47 | 0.10 | 0.900 | 0.879 | 155.90 | 18.0 |
| 18.0 | 0.02 | 0.06 | 0.07 | 0.05 | 1.53 | 1.63 | 1.44 | 0.00 | 0.891 | 0.862 | 157.28 | 17.5 |
| 18.5 | 0.09 | -0.11 | 0.04 | 0.02 | 1.45 | 1.48 | 1.33 | 0.05 | 0.844 | 0.841 | 157.75 | 17.8 |
| 19.0 | -0.06 | 0.00 | 0.13 | -0.02 | 1.33 | 1.41 | 1.30 | -0.07 | 0.828 | 0.815 | 156.91 | 17.3 |
| 19.5 | -0.15 | -0.15 | 0.03 | 0.08 | 1.22 | 1.40 | 1.29 | -0.01 | 0.778 | 0.835 | 164.97 | 19.4 |
| 20.0 | 0.07 | -0.09 | 0.00 | 0.03 | 1.00 | 1.19 | 1.22 | -0.03 | 0.752 | 0.756 | 153.27 | 17.4 |
| 20.5 | -0.03 | -0.12 | 0.01 | 0.02 | 1.10 | 1.18 | 1.13 | 0.00 | 0.739 | 0.771 | 160.16 | 18.3 |
| 21.0 | 0.05 | -0.13 | -0.11 | 0.04 | 1.01 | 1.13 | 1.11 | 0.03 | 0.714 | 0.758 | 161.31 | 18.7 |
| 21.5 | 0.09 | -0.09 | -0.03 | 0.05 | 1.01 | 0.94 | 1.07 | -0.01 | 0.705 | 0.712 | 155.25 | 17.5 |
| 22.0 | 0.04 | -0.06 | 0.02 | 0.04 | 0.91 | 0.80 | 0.90 | 0.07 | 0.661 | 0.659 | 147.00 | 17.4 |
| 22.5 | 0.12 | 0.08 | -0.04 | -0.03 | 0.85 | 0.80 | 0.81 | 0.06 | 0.661 | 0.620 | 141.34 | 15.9 |
| 23.0 | 0.14 | 0.06 | -0.03 | 0.00 | 0.88 | 0.74 | 0.87 | 0.07 | 0.665 | 0.621 | 144.75 | 15.8 |
| 23.5 | 0.05 | 0.01 | -0.01 | 0.00 | 0.79 | 0.71 | 0.78 | 0.05 | 0.621 | 0.609 | 145.03 | 17.2 |
| 24.0 | 0.13 | 0.07 | 0.00 | -0.02 | 0.75 | 0.71 | 0.78 | 0.05 | 0.638 | 0.585 | 142.36 | 15.7 |
| 24.5 | 0.09 | 0.04 | -0.03 | -0.06 | 0.78 | 0.65 | 0.66 | 0.03 | 0.605 | 0.576 | 143.15 | 16.9 |

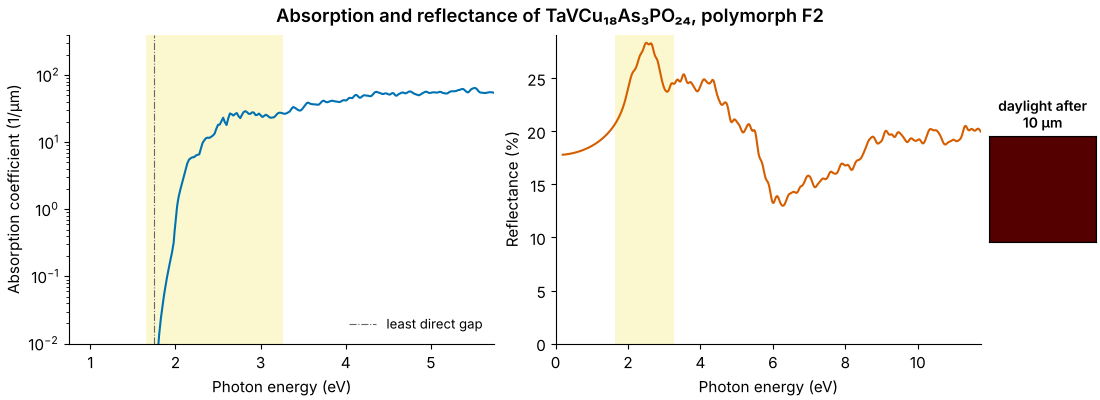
The absorption coefficient of the mean permittivity (left), and the reflectance face on as a mean over polarisations, smoothed by 0.05 eV (middle), moved up by 1.09 eV to HSE06's gap. Yellow marks the visible range. The square is the colour of daylight after 10 µm of the crystal, with no loss to reflection.

Daylight that has passed 10 µm of the crystal has the CIELAB coordinates L* 11, a* 48, b* 19, which is dark red. With no shift it has L* 0, a* 0, b* 0, which is black. Daylight and the eye are the CIE's standards, D65 and the observer of 1931.

These are the most prominent peaks of the mean ε₂ between bands below 12 eV, after smoothing by 0.1 eV. The shares are those of the transitions within 0.25 eV of each, by the shells on which they start and end.

| Energy (eV) | ε₂ | Largest shares |
| --- | --- | --- |
| 2.72 | 5.13 | Cu d → V d 27%, Cu d → Cu d 20% and Cu d → O p 15% |
| 4.16 | 5.27 | Cu d → O p 21%, Cu d → Cu d 19% and Cu d → V d 18% |
| 9.12 | 3.78 | O p → O p 12%, Cu d → O p 12% and O p → Cu d 8% |

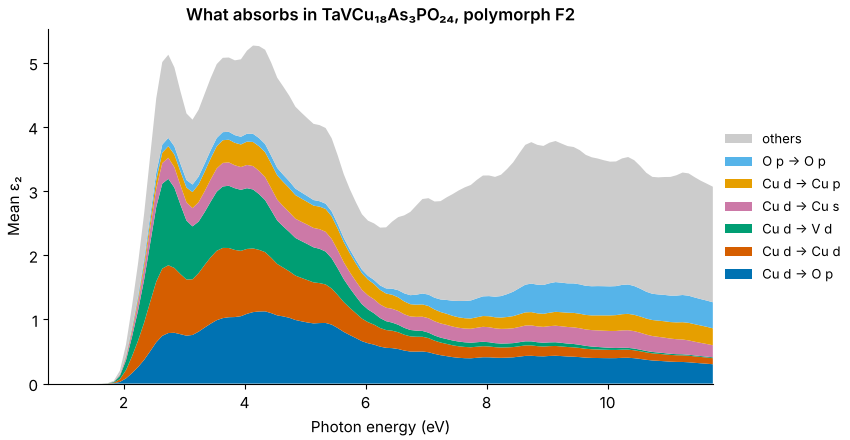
The mean ε₂, moved up by 1.09 eV to HSE06's gap, smoothed by 0.1 eV and split by the shells on which its transitions start and end. The shares are those at the coarser mesh's points, by the states' weights in the atoms' spheres.

#### Energy loss and films

A fast electron loses energy in proportion to −Im(1/ε), which peaks at a plasmon, where ε₁ passes through zero. A peak at which ε₁ stays far from zero comes from transitions between bands, and the main plasmon can lie above the range shown. Local fields, which are left out, move such peaks, and transitions above 30 eV count here only by their static part. The curve is highest near the end of its range, and isn't reliable there, since local fields can damp such a rise strongly and the calculated bands are running out.

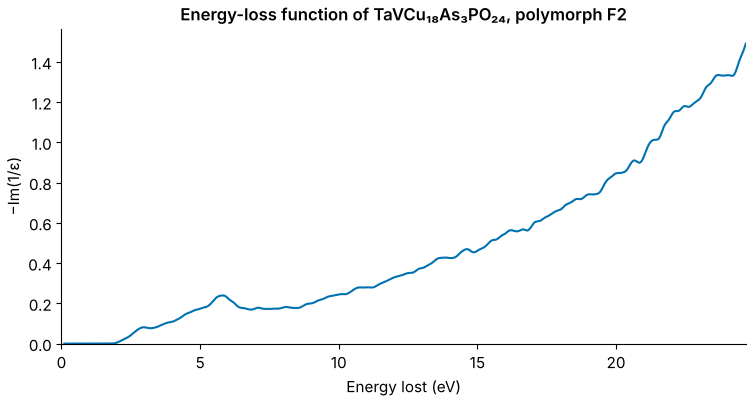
The loss function of the mean permittivity, as fast electrons would see it at small angles, moved up by 1.09 eV to HSE06's gap, smoothed by 0.1 eV.

A free-standing film of thickness d passes the share |(1 − r²) e^(iδ) / (1 − r² e^(2iδ))|² of the light, with r = (√ε − 1)/(√ε + 1) and δ = 2π √ε d/λ. The table gives it in %, for the mean permittivity.

| Wavelength (nm) | 50 nm | 200 nm | 1000 nm |
| --- | --- | --- | --- |
| 193 | 8.5 | 0.0 | 0.0 |
| 248 | 5.5 | 0.0 | 0.0 |
| 355 | 13.5 | 0.1 | 0.0 |
| 405 | 17.5 | 0.4 | 0.0 |
| 486 | 16.8 | 0.7 | 0.0 |
| 589 | 31.8 | 36.2 | 1.9 |
| 656 | 41.0 | 51.3 | 38.9 |
| 1064 | 64.9 | 97.9 | 68.8 |
| 1550 | 79.5 | 53.0 | 69.1 |
| 2500 | 90.9 | 51.1 | 99.5 |

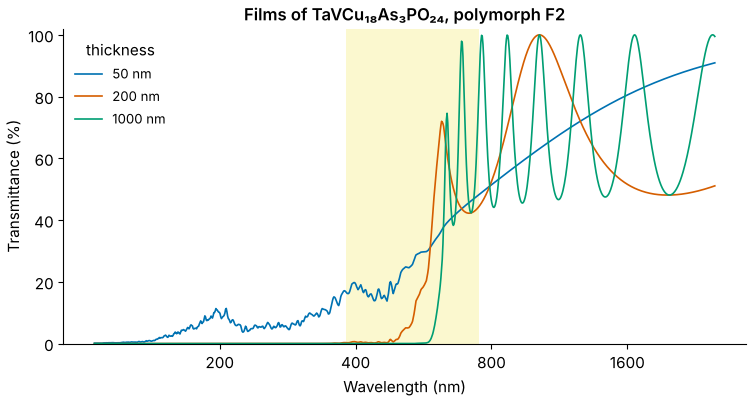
The transmittance of free-standing films of fine grains, with their interference fringes, moved up by 1.09 eV to HSE06's gap. Yellow marks the visible range.

#### Refractive index

Under the gap the principal indices are the roots of the tensor's eigenvalues, and the birefringence is the greatest less the least. The lattice's part, which lowers the index in the infrared, is left out.

| Wavelength (nm) | Least | Middle | Greatest | Mean | Birefringence |
| --- | --- | --- | --- | --- | --- |
| 1064 | 2.451 | 2.561 | 2.621 | 2.544 | 0.170 |
| 1550 | 2.414 | 2.510 | 2.562 | 2.495 | 0.149 |
| 2500 | 2.395 | 2.485 | 2.534 | 2.471 | 0.139 |
| 5000 | 2.387 | 2.474 | 2.522 | 2.461 | 0.135 |

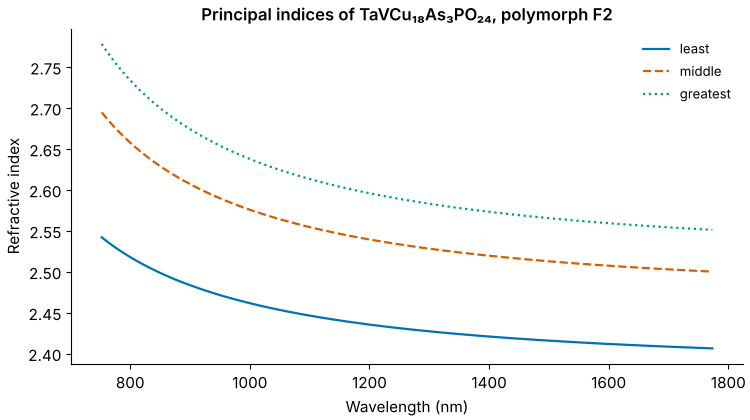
The three principal refractive indices where the crystal doesn't absorb by direct transitions, moved up by 1.09 eV to HSE06's gap. The lattice's part is left out.

Up to 1.31 eV the mean permittivity fits Sellmeier's form n² = 3.7266 + 2.3156 λ²/(λ² − 0.17987), with λ in µm, and misses by 1.9e-04 as a root mean square. From it come the group index, n − λ dn/dλ, and the dispersion of the group velocity, λ³/(2πc²) d²n/dλ². The lattice's part, which turns the dispersion negative in the infrared, is left out.

| Wavelength (nm) | Index | Group index | Dispersion (fs²/mm) |
| --- | --- | --- | --- |
| 1064 | 2.546 | 2.750 | 1415 |
| 1550 | 2.496 | 2.577 | 733 |
| 2500 | 2.472 | 2.501 | 393 |

#### Excitons

The band structure's run gave the edges' curvatures along x, y and z, as inverse masses in units of the free electron's: 0.367, 0.042, 0.493 for holes and 0.483, 0.525, 1.186 for electrons. Their means are 0.301 and 0.731, so the reduced mass is μ = 1/(0.301 + 0.731) = 0.969. With the electronic permittivity ε = 6.04, the hydrogen model binds an exciton by 13.606 eV × μ/ε² = 361 meV, at a radius of 0.529 Å × ε/μ = 3.3 Å. That radius is under 8 Å, the least at which the model is trusted here, so the number only says that the exciton is tightly bound.

#### As a solar absorber

A film of thickness d with a mirror behind it absorbs the share 1 − exp(−2αd) of each energy in the standard spectrum AM1.5G (ASTM G173, 1000 W/m²), which gives its short-circuit current J. Its dark current is taken as the emission of a perfect absorber with its gap of 1.7480 eV, without spin–orbit coupling, at 300 K: J₀ = 2πq (kT)³ (x² + 2x + 2) exp(−x)/(h³c²) = 5.56e-24 mA/cm², with q the electron's charge and x the gap over kT. So a weak edge lowers the current, and isn't allowed to raise the open-circuit voltage, V = kT ln(J/J₀ + 1)/q. The efficiency is the greatest power on the diode's curve, J × V × the fill factor, over the sunlight's. All the sunlight above the gap would give 21.1 mA/cm² and 28.2%, which is Shockley and Queisser's limit. Defects, reflection and transport are left out.

| Thickness (nm) | J (mA/cm²) | Share of the light above the gap (%) | V (V) | Fill factor | Efficiency (%) |
| --- | --- | --- | --- | --- | --- |
| 50 | 9.52 | 45 | 1.443 | 0.911 | 12.5 |
| 100 | 11.76 | 56 | 1.448 | 0.912 | 15.5 |
| 200 | 13.35 | 63 | 1.451 | 0.912 | 17.7 |
| 500 | 14.74 | 70 | 1.454 | 0.912 | 19.5 |
| 1000 | 15.55 | 74 | 1.455 | 0.912 | 20.6 |
| 2000 | 16.36 | 77 | 1.457 | 0.912 | 21.7 |
| 5000 | 17.53 | 83 | 1.458 | 0.912 | 23.3 |

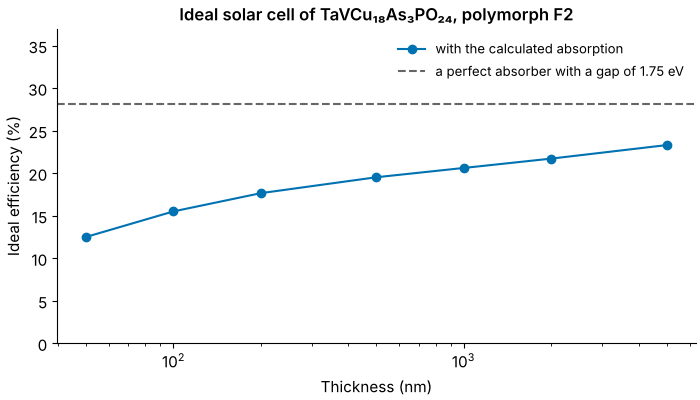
An ideal solar cell's efficiency against the film's thickness, with two passes of the light and a perfect absorber's dark current.

#### Error bars

Each value was found again from the coarser mesh's spectrum, and with the gap raised by its own error bar. Its error bar is the root of the sum of the two changes' squares. That covers the sampling of the Brillouin zone alone. The last column has each value with r²SCAN+rVV10's own gap, and so shows how much it hangs on the functional. Neither covers excitons, local fields or the lattice's motion.

|  | Finer mesh | Coarser mesh | Gap raised by its error bar | ± | With no shift |
| --- | --- | --- | --- | --- | --- |
| Mean electronic permittivity after the shift | 6.042 | 6.077 | 6.028 | 0.038 | 7.661 |
| Least principal permittivity | 5.683 | 5.695 | 5.672 | 0.017 | 6.996 |
| Greatest principal permittivity | 6.339 | 6.379 | 6.323 | 0.043 | 8.211 |
| Mean index at 1064 nm | 2.5445 | 2.5537 | 2.5405 | 0.0100 | – |
| Birefringence at 1064 nm without local fields | 0.1698 | 0.1767 | 0.1685 | 0.0070 | – |
| Energy at which absorption first reaches 1 per µm (eV) | 2.015 | 2.022 | 2.028 | 0.015 | 0.978 |
| Absorption 0.5 eV above the least direct gap (1/µm) | 6.40 | 7.63 | 6.57 | 1.25 | 3.27 |
| Absorption 1 eV above the least direct gap (1/µm) | 23.81 | 27.15 | 22.95 | 3.45 | 13.01 |
| Ideal solar efficiency of a 500 nm film (%) | 19.53 | 19.95 | 19.31 | 0.47 | 17.41 |
| Ideal solar efficiency of a 2 µm film (%) | 21.72 | 22.94 | 21.48 | 1.25 | 18.47 |
| Solar limit of a perfect absorber with the same gap (%) | 28.19 | 28.19 | 27.90 | 0.29 | 21.65 |
| Reflectance at 589 nm (%) | 25.52 | 25.80 | 25.32 | 0.35 | 25.99 |

The error bar of HSE06's gaps is the 0.0136 eV between its two meshes, and covers the mesh alone.

#### Limits

The shift rests on HSE06. Another hybrid can give another gap, which the error bars don't cover.

The exciton's radius is too small for the hydrogen model, so its binding is only a rough size.

Local fields differ between the axes, so they can change the birefringence by far more than its error bar here. A self-consistent response to a field includes them, and this spectrum doesn't.



Further known sources of error: the limited number of empty bands.

## Carrier masses of TaVCu18As3PO24 (F2)

The bands are VASP's, in r²SCAN, with a Hubbard U where the polymorph has one.

The values are those of one ordering, F2-12, which stands for 91% of the polymorph at 300 K. The other orderings are left out, and so is the scattering by disorder.

### The bands

The cell, in Å, is the one relaxed in r²SCAN+rVV10, with 48 atoms. Tensors below are in its Cartesian frame, directions in square brackets are the nearest short multiples of its vectors, within 8°, and k-points are fractions of its reciprocal vectors.

```
    4.7506    -6.7181    -0.0025
    4.7506     6.7181    -0.0025
   -4.2631     0.0000     8.6189
```

The density was found in r²SCAN without spin–orbit coupling, in VASP, with plane waves to 500 eV on a 4×4×3 mesh. rVV10, which serves the forces, is left out.

VASP printed these iterations, with the energy, its change and the residuals:

```
       N       E                     dE             d eps       ncg     rms          rms(c)
DAV:   1    -0.514533108990E+03   -0.51453E+03   -0.13059E+01 14652   0.362E+01    0.322E+01
DAV:   2    -0.518665420316E+03   -0.41323E+01   -0.12994E+01 13876   0.488E+01    0.428E+01
DAV:   3    -0.513389382915E+03    0.52760E+01   -0.50559E+01 13868   0.823E+01    0.223E+01
DAV:   4    -0.513164885711E+03    0.22450E+00   -0.40843E+00 11948   0.189E+01    0.119E+01
DAV:   5    -0.512427920843E+03    0.73696E+00   -0.19526E+00 11796   0.168E+01    0.538E+00
DAV:   6    -0.512221648147E+03    0.20627E+00   -0.74659E-01 13644   0.907E+00    0.367E+00
DAV:   7    -0.512079371357E+03    0.14228E+00   -0.39777E-01 15764   0.639E+00    0.227E+00
DAV:   8    -0.512064201504E+03    0.15170E-01   -0.13139E-01 15396   0.282E+00    0.176E+00
DAV:   9    -0.512064023968E+03    0.17754E-03   -0.38313E-02 14076   0.225E+00    0.101E+00
DAV:  10    -0.512062176529E+03    0.18474E-02   -0.40992E-02 12244   0.246E+00    0.545E-01
DAV:  11    -0.512061973127E+03    0.20340E-03   -0.15129E-02  9684   0.138E+00    0.349E-01
DAV:  12    -0.512061865854E+03    0.10727E-03   -0.26864E-03 10996   0.416E-01    0.199E-01
DAV:  13    -0.512061658851E+03    0.20700E-03   -0.13140E-03 11292   0.350E-01    0.887E-02
DAV:  14    -0.512061682604E+03   -0.23753E-04   -0.46980E-04  9052   0.174E-01    0.561E-02
DAV:  15    -0.512061694277E+03   -0.11673E-04   -0.16319E-04  5879   0.121E-01    0.439E-02
DAV:  16    -0.512061693360E+03    0.91677E-06   -0.73066E-05  5100   0.832E-02
   1 F= -.51206169E+03 E0= -.51206169E+03  d E =-.200885E-49
```

Transport needs the bands' slopes within a few kT of each edge, which a uniform mesh smooths over where a valley is narrow. So the levels were found on a 6×6×6 mesh, and its spacing was then halved, up to three times, wherever a band bends sharply near an edge. That gave 105 distinct k-points, 68 of them on the uniform mesh. 23 valence and 6 conduction bands come within 1.2 eV of the edges, and BoltzTraP2 fitted each by a Fourier series that reaches 95 Å in real space. The density, the levels and the fit took 3729 s on 16 CPUs (AMD EPYC).

These are the levels in eV that VASP returned at those k-points, beginning with the nearest to either edge. V1 is the highest valence level and C1 the lowest conduction level.

| k | V3 | V2 | V1 | C1 | C2 | C3 |
| --- | --- | --- | --- | --- | --- | --- |
| (0.5, 0.5, 0) | 4.7427 | 4.8464 | 4.9133 | 5.8428 | 6.1083 | 6.1858 |
| (0, 0, 0) | 4.7370 | 4.8123 | 4.9077 | 5.5756 | 6.0198 | 6.2122 |
| (0.083, −0.083, 0) | 4.7280 | 4.8065 | 4.9064 | 5.5879 | 6.0152 | 6.2135 |
| (0, 0.083, 0) | 4.7357 | 4.8046 | 4.9016 | 5.5895 | 6.0236 | 6.2121 |
| (0, 0.083, −0.083) | 4.7335 | 4.8059 | 4.9016 | 5.5872 | 6.0228 | 6.2144 |
| (0.167, −0.167, 0) | 4.7033 | 4.7920 | 4.9012 | 5.6273 | 6.0024 | 6.2137 |
| (0, 0, 0.083) | 4.7352 | 4.8044 | 4.9007 | 5.5923 | 6.0255 | 6.2135 |
| (0.083, −0.167, 0) | 4.7195 | 4.7952 | 4.9000 | 5.6157 | 6.0146 | 6.2140 |
| (0.083, −0.083, 0.083) | 4.7278 | 4.7989 | 4.8996 | 5.6048 | 6.0215 | 6.2148 |
| (0.083, −0.167, 0.083) | 4.7160 | 4.7958 | 4.8995 | 5.6129 | 6.0149 | 6.2158 |
| (0.167, −0.167, 0.083) | 4.7107 | 4.7856 | 4.8949 | 5.6446 | 6.0100 | 6.2152 |
| (0.167, −0.25, 0) | 4.7256 | 4.7812 | 4.8935 | 5.6710 | 5.9993 | 6.2115 |
| (0.167, −0.25, 0.083) | 4.7210 | 4.7824 | 4.8925 | 5.6681 | 6.0013 | 6.2119 |
| (0, 0.167, −0.083) | 4.7287 | 4.7940 | 4.8921 | 5.6111 | 6.0277 | 6.2150 |
| (0.083, −0.25, 0.083) | 4.7053 | 4.7844 | 4.8916 | 5.6533 | 6.0163 | 6.2150 |
| (0.083, 0.083, −0.083) | 4.7383 | 4.7981 | 4.8912 | 5.5976 | 6.0317 | 6.2138 |
| (0.333, 0.5, 0.167) | 4.7183 | 4.8284 | 4.8903 | 5.8681 | 6.0859 | 6.1843 |
| (0.25, −0.25, 0) | 4.7648 | 4.7755 | 4.8897 | 5.6964 | 5.9877 | 6.2055 |
| (0, 0.083, −0.167) | 4.7291 | 4.7929 | 4.8885 | 5.6178 | 6.0323 | 6.2192 |
| (0, 0.083, 0.083) | 4.7351 | 4.7884 | 4.8882 | 5.6248 | 6.0354 | 6.2124 |
| (0.083, −0.167, −0.083) | 4.7255 | 4.7811 | 4.8876 | 5.6520 | 6.0272 | 6.2150 |
| (0.083, −0.25, 0) | 4.7171 | 4.7787 | 4.8870 | 5.6757 | 6.0213 | 6.2138 |
| (0.083, −0.167, 0.167) | 4.7162 | 4.7835 | 4.8867 | 5.6438 | 6.0273 | 6.2202 |
| (0, 0.167, −0.167) | 4.7252 | 4.7891 | 4.8861 | 5.6226 | 6.0318 | 6.2203 |
| (0, 0.167, 0) | 4.7331 | 4.7862 | 4.8858 | 5.6325 | 6.0345 | 6.2120 |
| (0.083, 0.083, −0.167) | 4.7345 | 4.7937 | 4.8855 | 5.6093 | 6.0343 | 6.2196 |
| (0.083, −0.25, 0.167) | 4.7022 | 4.7798 | 4.8852 | 5.6646 | 6.0245 | 6.2185 |
| (0.5, 0.5, 0.167) | 4.7227 | 4.8351 | 4.8851 | 5.8963 | 6.1164 | 6.2352 |
| (0.25, −0.25, 0.083) | 4.7525 | 4.7775 | 4.8843 | 5.7142 | 5.9968 | 6.2070 |
| (0.083, 0.083, 0) | 4.7390 | 4.7894 | 4.8841 | 5.6184 | 6.0392 | 6.2103 |
| (0.167, −0.333, 0) | 4.7476 | 4.7736 | 4.8822 | 5.7470 | 6.0062 | 6.2092 |
| (0.333, 0.333, 0.167) | 4.7043 | 4.8068 | 4.8813 | 5.9111 | 6.1245 | 6.2544 |
| (0, 0, 0.167) | 4.7301 | 4.7825 | 4.8810 | 5.6412 | 6.0401 | 6.2175 |
| (0.333, 0.5, 0) | 4.7458 | 4.8414 | 4.8803 | 5.8670 | 6.0829 | 6.1906 |
| (0.167, −0.333, 0.167) | 4.7195 | 4.7848 | 4.8793 | 5.7369 | 6.0162 | 6.2060 |
| (0, 0.25, −0.167) | 4.7177 | 4.7770 | 4.8778 | 5.6595 | 6.0387 | 6.2201 |
| (0, 0.25, −0.083) | 4.7231 | 4.7771 | 4.8776 | 5.6670 | 6.0396 | 6.2149 |
| (0.167, −0.167, 0.167) | 4.7172 | 4.7683 | 4.8772 | 5.6956 | 6.0299 | 6.2200 |
| (0.083, 0.167, −0.167) | 4.7358 | 4.7828 | 4.8729 | 5.6299 | 6.0439 | 6.2199 |
| (0.333, −0.333, 0) | 4.7615 | 4.8398 | 4.8726 | 5.7810 | 5.9945 | 6.1870 |
| (0.167, 0.5, 0.167) | 4.7168 | 4.7960 | 4.8718 | 5.8803 | 6.0599 | 6.1927 |
| (0.083, −0.25, −0.083) | 4.7288 | 4.7631 | 4.8713 | 5.7301 | 6.0390 | 6.2153 |
| (0.083, 0.167, −0.083) | 4.7370 | 4.7822 | 4.8711 | 5.6367 | 6.0480 | 6.2131 |
| (0.083, −0.25, 0.25) | 4.7057 | 4.7686 | 4.8702 | 5.7089 | 6.0421 | 6.2249 |
| (0.333, 0.333, 0.333) | 4.6838 | 4.8036 | 4.8699 | 5.9303 | 6.0709 | 6.2957 |
| (0, 0.167, −0.25) | 4.7224 | 4.7747 | 4.8696 | 5.6660 | 6.0433 | 6.2283 |
| (0, 0.25, −0.25) | 4.7180 | 4.7702 | 4.8690 | 5.6839 | 6.0463 | 6.2276 |
| (0.083, 0.083, −0.25) | 4.7294 | 4.7788 | 4.8685 | 5.6526 | 6.0436 | 6.2278 |
| (0, 0.333, −0.167) | 4.7117 | 4.7659 | 4.8684 | 5.7304 | 6.0517 | 6.2184 |
| (0, 0.167, 0.083) | 4.7364 | 4.7679 | 4.8678 | 5.6853 | 6.0517 | 6.2116 |
| (0, 0.25, 0) | 4.7337 | 4.7685 | 4.8670 | 5.7059 | 6.0513 | 6.2116 |
| (0.083, 0.083, 0.083) | 4.7344 | 4.7697 | 4.8653 | 5.6704 | 6.0561 | 6.2092 |
| (0.167, 0.5, 0.333) | 4.6888 | 4.7949 | 4.8649 | 5.9153 | 6.0900 | 6.1730 |
| (0.083, 0.167, −0.25) | 4.7336 | 4.7757 | 4.8641 | 5.6545 | 6.0473 | 6.2288 |
| (0, 0.333, −0.333) | 4.7129 | 4.7643 | 4.8591 | 5.7722 | 6.0636 | 6.2311 |
| (0.333, −0.333, 0.167) | 4.7314 | 4.8198 | 4.8588 | 5.8485 | 6.0347 | 6.1955 |
| (0, 0.5, 0.5) | 4.7027 | 4.7779 | 4.8585 | 5.9420 | 6.1006 | 6.1628 |
| (0.333, 0.5, 0.333) | 4.6781 | 4.8111 | 4.8582 | 5.9655 | 6.0911 | 6.2564 |
| (0.083, 0.167, 0) | 4.7358 | 4.7734 | 4.8580 | 5.6746 | 6.0614 | 6.2083 |
| (0.167, 0.5, 0) | 4.7383 | 4.7817 | 4.8571 | 5.9268 | 6.0732 | 6.2141 |
| (0, 0.5, 0.333) | 4.7023 | 4.7705 | 4.8565 | 5.9232 | 6.0961 | 6.1985 |
| (0, 0.333, 0) | 4.7371 | 4.7606 | 4.8523 | 5.8054 | 6.0716 | 6.2110 |
| (0.167, −0.333, 0.333) | 4.6904 | 4.7728 | 4.8520 | 5.8599 | 6.0713 | 6.2147 |
| (0.167, −0.333, −0.167) | 4.7312 | 4.7492 | 4.8503 | 5.8826 | 6.0550 | 6.2239 |
| (0.167, 0.333, 0.333) | 4.6904 | 4.7872 | 4.8499 | 5.9532 | 6.0914 | 6.2857 |
| (0.167, 0.167, −0.167) | 4.7329 | 4.7779 | 4.8498 | 5.6657 | 6.0635 | 6.2191 |
| (0, 0.5, 0.167) | 4.7193 | 4.7665 | 4.8485 | 5.9351 | 6.0980 | 6.2111 |
| (0.167, 0.5, 0.5) | 4.6799 | 4.7859 | 4.8471 | 5.9878 | 6.0787 | 6.2416 |
| (0, 0.167, −0.333) | 4.7181 | 4.7573 | 4.8463 | 5.7389 | 6.0565 | 6.2391 |
| (0.333, 0.5, −0.167) | 4.7334 | 4.8142 | 4.8426 | 5.9459 | 6.1329 | 6.2563 |
| (0, 0.5, 0) | 4.7383 | 4.7647 | 4.8422 | 5.9630 | 6.1123 | 6.2078 |
| (0, 0.333, 0.5) | 4.7030 | 4.7680 | 4.8416 | 5.9172 | 6.0805 | 6.2518 |
| (0, 0.167, 0.167) | 4.7252 | 4.7566 | 4.8413 | 5.7658 | 6.0745 | 6.2146 |
| (0.333, 0.333, 0) | 4.7335 | 4.8193 | 4.8412 | 5.9259 | 6.1482 | 6.2759 |
| (0.167, 0.167, −0.333) | 4.7273 | 4.7750 | 4.8410 | 5.7079 | 6.0583 | 6.2414 |
| (0.167, 0.333, 0.5) | 4.6910 | 4.7922 | 4.8397 | 5.8693 | 6.0625 | 6.2724 |
| (0.167, 0.333, 0.167) | 4.7035 | 4.7846 | 4.8391 | 5.9597 | 6.1587 | 6.2506 |
| (0.333, 0.333, 0.5) | 4.6680 | 4.7998 | 4.8379 | 5.9323 | 6.0672 | 6.2834 |
| (0.5, 0.5, 0.333) | 4.6848 | 4.8044 | 4.8370 | 6.0117 | 6.1424 | 6.3075 |
| (0.167, 0.5, −0.167) | 4.7222 | 4.7591 | 4.8355 | 5.9701 | 6.1606 | 6.2286 |
| (0.167, 0.333, −0.333) | 4.6961 | 4.7812 | 4.8340 | 5.7999 | 6.0853 | 6.2442 |
| (0.167, 0.5, −0.333) | 4.6940 | 4.7729 | 4.8318 | 5.9823 | 6.1424 | 6.2392 |
| (0.333, −0.333, 0.333) | 4.6932 | 4.7796 | 4.8316 | 6.0082 | 6.1276 | 6.2479 |
| (0.333, 0.5, 0.5) | 4.6755 | 4.7861 | 4.8298 | 6.0564 | 6.1169 | 6.2847 |
| (0.333, 0.5, −0.333) | 4.6975 | 4.7730 | 4.8276 | 6.0158 | 6.2171 | 6.2682 |
| (0, 0.333, 0.333) | 4.6956 | 4.7707 | 4.8267 | 6.0216 | 6.1507 | 6.2643 |
| (0.167, −0.167, 0.333) | 4.7012 | 4.7443 | 4.8251 | 5.8839 | 6.0767 | 6.2434 |
| (0.5, 0.5, 0.5) | 4.6739 | 4.7766 | 4.8251 | 6.0622 | 6.2305 | 6.2507 |
| (0.167, −0.333, 0.5) | 4.6813 | 4.7643 | 4.8248 | 6.0530 | 6.1282 | 6.2546 |
| (0.167, 0.333, −0.167) | 4.7144 | 4.7697 | 4.8236 | 5.8163 | 6.1203 | 6.2152 |
| (0.333, 0.333, −0.333) | 4.6873 | 4.7828 | 4.8236 | 5.9144 | 6.1409 | 6.2429 |
| (0.333, 0.333, −0.167) | 4.7294 | 4.7777 | 4.8231 | 5.9266 | 6.1842 | 6.2468 |
| (0.167, 0.167, 0) | 4.7346 | 4.7739 | 4.8215 | 5.7400 | 6.0949 | 6.2036 |
| (0, 0.333, 0.167) | 4.7145 | 4.7823 | 4.8194 | 5.9504 | 6.1410 | 6.2131 |
| (0, 0, 0.333) | 4.7032 | 4.7312 | 4.8186 | 5.8203 | 6.0711 | 6.2335 |
| (0.333, −0.333, 0.5) | 4.6701 | 4.7704 | 4.8167 | 6.0750 | 6.2557 | 6.3067 |
| (0.167, 0.333, 0) | 4.7293 | 4.7733 | 4.8164 | 5.8997 | 6.1704 | 6.2044 |
| (0.167, 0.167, 0.5) | 4.7052 | 4.7815 | 4.8151 | 5.8540 | 6.0606 | 6.2645 |
| (0.167, −0.333, −0.333) | 4.6858 | 4.7675 | 4.8151 | 6.0414 | 6.1694 | 6.2612 |
| (0.167, 0.167, 0.333) | 4.7001 | 4.7656 | 4.8103 | 5.9879 | 6.1083 | 6.2664 |
| (0, 0.167, 0.5) | 4.6922 | 4.7461 | 4.8017 | 5.9468 | 6.0713 | 6.2578 |
| (0.167, 0.167, 0.167) | 4.7421 | 4.7595 | 4.7972 | 5.8956 | 6.1542 | 6.1975 |
| (0.167, −0.167, 0.5) | 4.6593 | 4.7536 | 4.7944 | 6.0745 | 6.0893 | 6.2546 |
| (0, 0.167, 0.333) | 4.6966 | 4.7585 | 4.7916 | 5.9662 | 6.1095 | 6.2282 |
| (0, 0, 0.5) | 4.6910 | 4.7296 | 4.7747 | 6.0003 | 6.0702 | 6.2290 |

BoltzTraP2 returned 4.9131 eV for the valence band's top and 5.5756 eV for the conduction band's bottom. Their difference is a gap of 0.662 eV, against 0.658 eV in the run that relaxed the cell, which had rVV10 and other settings. A semilocal gap is too narrow, and a hybrid functional widens it by mixing in exact exchange. In separate runs in our DFT code, the dielectric-dependent hybrid of r²SCAN made this state's gap 1.047 eV wider than r²SCAN did, so for transport the two sides were moved that much further apart. That matters only for carriers that heat excites across it, and leaves the masses as they are.

A series can swing between its points, so 28 further k-points beside the edges were calculated and kept out of the fit:

| k | V1 calculated | V1 fitted | C1 calculated | C1 fitted |
| --- | --- | --- | --- | --- |
| (0.012, −0.005, 0.007) | 4.9075 | 4.9075 | 5.5761 | 5.5760 |
| (0.009, 0.026, −0.019) | 4.9069 | 4.9069 | 5.5767 | 5.5767 |
| (−0.032, 0.016, 0.047) | 4.9059 | 4.9059 | 5.5804 | 5.5803 |
| (−0.059, 0.068, −0.038) | 4.9058 | 4.9058 | 5.5853 | 5.5853 |
| (0.012, −0.005, 0.174) | 4.8777 | 4.8777 | 5.6502 | 5.6497 |
| (0.009, 0.026, 0.148) | 4.8807 | 4.8807 | 5.6430 | 5.6429 |
| (−0.032, 0.016, 0.214) | 4.8682 | 4.8683 | 5.6748 | 5.6722 |
| (−0.059, 0.068, 0.129) | 4.8897 | 4.8897 | 5.6259 | 5.6257 |
| (0.012, 0.162, 0.007) | 4.8826 | 4.8827 | 5.6370 | 5.6370 |
| (0.009, 0.193, −0.019) | 4.8803 | 4.8804 | 5.6466 | 5.6467 |
| (−0.032, 0.183, 0.047) | 4.8817 | 4.8816 | 5.6584 | 5.6585 |
| (−0.059, 0.235, −0.038) | 4.8893 | 4.8894 | 5.6530 | 5.6531 |
| (0.012, 0.162, −0.159) | 4.8864 | 4.8863 | 5.6185 | 5.6185 |
| (0.009, 0.193, −0.185) | 4.8807 | 4.8806 | 5.6358 | 5.6360 |
| (−0.032, 0.183, −0.119) | 4.8928 | 4.8927 | 5.6180 | 5.6180 |
| (−0.059, 0.235, −0.205) | 4.8796 | 4.8796 | 5.6679 | 5.6682 |
| (0.178, −0.171, 0.007) | 4.9002 | 4.9004 | 5.6332 | 5.6332 |
| (0.175, −0.141, −0.019) | 4.9015 | 4.9015 | 5.6229 | 5.6229 |
| (0.135, −0.15, 0.047) | 4.9016 | 4.9015 | 5.6167 | 5.6167 |
| (0.108, −0.099, −0.038) | 4.9045 | 4.9044 | 5.5973 | 5.5973 |
| (0.345, 0.495, 0.174) | 4.8914 | 4.8911 | 5.8721 | 5.8728 |
| (0.342, −0.474, 0.148) | 4.8885 | 4.8887 | 5.8577 | 5.8565 |
| (0.301, −0.484, 0.214) | 4.8798 | 4.8807 | 5.8800 | 5.8790 |
| (0.274, −0.432, 0.129) | 4.8775 | 4.8803 | 5.8260 | 5.8228 |
| (−0.488, 0.495, 0.007) | 4.9129 | 4.9128 | 5.8430 | 5.8430 |
| (−0.491, −0.474, −0.019) | 4.9127 | 4.9122 | 5.8437 | 5.8438 |
| (0.468, −0.484, 0.047) | 4.9101 | 4.9095 | 5.8456 | 5.8453 |
| (0.441, −0.432, −0.038) | 4.9008 | 4.8993 | 5.8397 | 5.8386 |

Over all the bands, weighted by how near each level is to its edge, the root mean square miss is 1.0 meV. The series doesn't overshoot the calculated edges.

### Valleys and band edges

A valley is a minimum of a band's distance from the gap. Minima with a barrier of under 15 meV between them count as one valley, which is placed at a point of symmetry if it holds one, and its depth is that of its lowest point. These lie within 0.3 eV of their edge. Copies are those that symmetry makes, less any that are joined in that way, and more copies or bands hold more carriers at the same energy.

| Carriers | k | Depth (eV) | Copies | Bands |
| --- | --- | --- | --- | --- |
| holes | (0.5, 0.5, 0) | 0.000 | 1 | 1 |
| holes | (0, 0, 0) | 0.006 | 1 | 1 |
| holes | (0.5, 0.5, 0) | 0.053 | 1 | 1 |
| holes | (0, 0, 0) | 0.101 | 1 | 1 |
| holes | (0.283, −0.283, 0) | 0.139 | 2 | 1 |
| holes | (0.5, 0.5, 0) | 0.198 | 1 | 1 |
| holes | (0.283, −0.117, 0.021) | 0.263 | 4 | 1 |
| holes | (0.25, −0.25, 0) | 0.296 | 2 | 1 |
| electrons | (0, 0, 0) | 0.000 | 1 | 1 |

The highest valence band is 0.14 eV wide among the calculated points, and the lowest conduction band 0.50 eV.

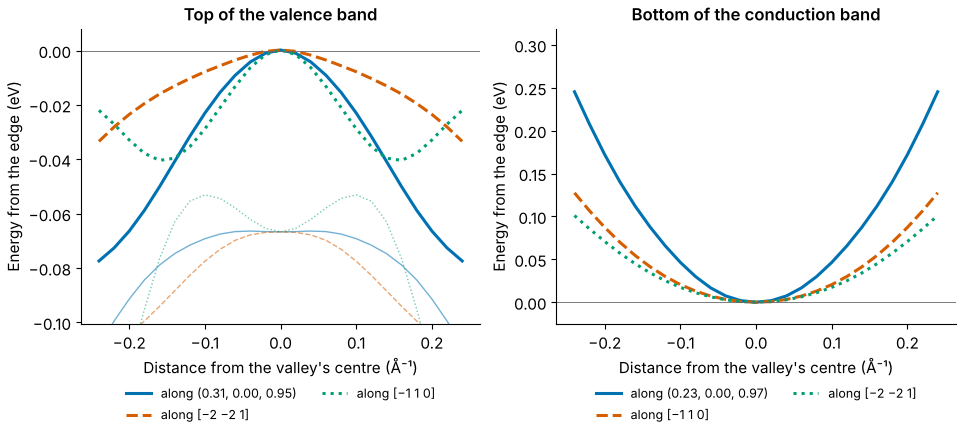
The interpolated bands of TaVCu18As3PO24 (F2) near each edge, in r²SCAN, along the three principal axes of that side's conductivity. Thick lines are the band at the edge, and thin ones any of the next three that come into view. The two panels have their own scales.

The band at the holes' edge, in eV from that edge, through k = (0.5, 0.5, 0):

| Distance (Å⁻¹) | Along (0.31, 0.00, 0.95) | Along [−2 −2 1] | Along [−1 1 0] |
| --- | --- | --- | --- |
| −0.24 | −0.0774 | −0.0334 | −0.0220 |
| −0.22 | −0.0726 | −0.0281 | −0.0271 |
| −0.20 | −0.0664 | −0.0235 | −0.0329 |
| −0.18 | −0.0588 | −0.0195 | −0.0378 |
| −0.16 | −0.0501 | −0.0160 | −0.0404 |
| −0.14 | −0.0408 | −0.0130 | −0.0396 |
| −0.12 | −0.0316 | −0.0103 | −0.0354 |
| −0.10 | −0.0230 | −0.0078 | −0.0288 |
| −0.08 | −0.0154 | −0.0056 | −0.0210 |
| −0.06 | −0.0091 | −0.0035 | −0.0132 |
| −0.04 | −0.0042 | −0.0017 | −0.0063 |
| −0.02 | −0.0010 | −0.0003 | −0.0015 |
| 0.00 | 0.0002 | 0.0002 | 0.0002 |
| 0.02 | −0.0010 | −0.0003 | −0.0015 |
| 0.04 | −0.0042 | −0.0017 | −0.0063 |
| 0.06 | −0.0091 | −0.0035 | −0.0132 |
| 0.08 | −0.0154 | −0.0056 | −0.0210 |
| 0.10 | −0.0230 | −0.0078 | −0.0288 |
| 0.12 | −0.0316 | −0.0103 | −0.0354 |
| 0.14 | −0.0408 | −0.0130 | −0.0396 |
| 0.16 | −0.0501 | −0.0160 | −0.0404 |
| 0.18 | −0.0588 | −0.0195 | −0.0378 |
| 0.20 | −0.0664 | −0.0235 | −0.0329 |
| 0.22 | −0.0726 | −0.0281 | −0.0271 |
| 0.24 | −0.0774 | −0.0334 | −0.0220 |

Its rise is its mean move away from the gap at ±0.04 Å⁻¹, and a parabola has m/mₑ = 3.81 eV Å² × k² over that rise. These masses are the fitted series' at this one point, and the next section's average over all the warm carriers.

| Along | Rise (meV) | Mass (mₑ) |
| --- | --- | --- |
| (0.31, 0.00, 0.95) | 4.40 | 1.4 |
| [−2 −2 1] | 1.90 | 3.2 |
| [−1 1 0] | 6.50 | 0.94 |

The band at the electrons' edge, in eV from that edge, through k = (0, 0, 0):

| Distance (Å⁻¹) | Along (0.23, 0.00, 0.97) | Along [−1 1 0] | Along [−2 −2 1] |
| --- | --- | --- | --- |
| −0.24 | 0.2453 | 0.1275 | 0.1010 |
| −0.22 | 0.2073 | 0.1064 | 0.0854 |
| −0.20 | 0.1720 | 0.0872 | 0.0708 |
| −0.18 | 0.1403 | 0.0699 | 0.0572 |
| −0.16 | 0.1123 | 0.0546 | 0.0450 |
| −0.14 | 0.0876 | 0.0413 | 0.0342 |
| −0.12 | 0.0657 | 0.0300 | 0.0250 |
| −0.10 | 0.0464 | 0.0205 | 0.0173 |
| −0.08 | 0.0299 | 0.0130 | 0.0111 |
| −0.06 | 0.0167 | 0.0072 | 0.0063 |
| −0.04 | 0.0073 | 0.0032 | 0.0028 |
| −0.02 | 0.0018 | 0.0008 | 0.0007 |
| 0.00 | 0.0000 | 0.0000 | 0.0000 |
| 0.02 | 0.0018 | 0.0008 | 0.0007 |
| 0.04 | 0.0073 | 0.0032 | 0.0028 |
| 0.06 | 0.0167 | 0.0072 | 0.0063 |
| 0.08 | 0.0299 | 0.0130 | 0.0111 |
| 0.10 | 0.0464 | 0.0205 | 0.0173 |
| 0.12 | 0.0657 | 0.0300 | 0.0250 |
| 0.14 | 0.0876 | 0.0413 | 0.0342 |
| 0.16 | 0.1123 | 0.0546 | 0.0450 |
| 0.18 | 0.1403 | 0.0699 | 0.0572 |
| 0.20 | 0.1720 | 0.0872 | 0.0708 |
| 0.22 | 0.2073 | 0.1064 | 0.0854 |
| 0.24 | 0.2453 | 0.1275 | 0.1010 |

Its rises and masses are found in the same way.

| Along | Rise (meV) | Mass (mₑ) |
| --- | --- | --- |
| (0.23, 0.00, 0.97) | 7.30 | 0.84 |
| [−1 1 0] | 3.20 | 1.9 |
| [−2 −2 1] | 2.80 | 2.2 |

### Effective masses

The mass that counts for conduction averages over every valley and band that the carriers occupy. With one time τ between collisions, σ = ne²τ/m, so the calculated σ/τ and n give the tensor 1/m without any knowledge of τ.

For holes at 300 K, BoltzTraP2 returned these densities and conductivities, with σ/τ in 10¹⁶ S/(m s):

| Fermi level into the band (eV) | Holes per cm³ | xx | xy | xz | yy | yz | zz |
| --- | --- | --- | --- | --- | --- | --- | --- |
| −0.270 | 1.38×10¹⁶ | 0.0041 | 0.0000 | 0.0015 | 0.0028 | 0.0000 | 0.0082 |
| −0.250 | 2.99×10¹⁶ | 0.0088 | 0.0000 | 0.0033 | 0.0062 | 0.0000 | 0.0178 |
| −0.230 | 6.48×10¹⁶ | 0.0190 | 0.0000 | 0.0072 | 0.0133 | 0.0000 | 0.0387 |
| −0.210 | 1.41×10¹⁷ | 0.0413 | 0.0000 | 0.0155 | 0.0289 | 0.0000 | 0.0839 |
| −0.190 | 3.05×10¹⁷ | 0.0894 | 0.0000 | 0.0337 | 0.0626 | 0.0000 | 0.1817 |
| −0.170 | 6.60×10¹⁷ | 0.1938 | 0.0000 | 0.0730 | 0.1357 | 0.0000 | 0.3938 |
| −0.150 | 1.43×10¹⁸ | 0.4198 | 0.0000 | 0.1581 | 0.2940 | 0.0000 | 0.8531 |
| −0.130 | 3.10×10¹⁸ | 0.9087 | 0.0000 | 0.3422 | 0.6361 | 0.0000 | 1.8465 |
| −0.110 | 6.70×10¹⁸ | 1.9637 | 0.0000 | 0.7398 | 1.3739 | 0.0000 | 3.9899 |
| −0.090 | 1.45×10¹⁹ | 4.2281 | 0.0000 | 1.5944 | 2.9547 | 0.0000 | 8.5903 |
| −0.070 | 3.11×10¹⁹ | 9.0347 | 0.0000 | 3.4145 | 6.2984 | 0.0000 | 18.3531 |
| −0.050 | 6.62×10¹⁹ | 19.0039 | 0.0000 | 7.2151 | 13.1866 | 0.0000 | 38.5908 |

Between those rows, the 1.0×10¹⁷ holes per cm³ of a net doping of 10¹⁷ have this σ/τ, in the same unit:

```
    0.029367     0.000000     0.011053
    0.000000     0.020567     0.000000
    0.011053     0.000000     0.059672
```

Dividing by ne²/mₑ = 0.2818, also in that unit, gives 1/m in 1/mₑ:

```
    0.10421     0.00000     0.03923
    0.00000     0.07299     0.00000
    0.03923     0.00000     0.21176
```

Its principal masses are 4.5 along (0.31, 0.00, 0.95), 11 along [2 2 −1] and 14 along [−1 1 0]. The conductivity mass of grains side by side is their harmonic mean, 7.71 mₑ. The Fermi level lies 0.219 eV from the edge, inside the gap, where one parabolic band of free electrons would hold 5.30×10¹⁵ per cm³. The density-of-states mass is therefore (1.00×10¹⁷/5.30×10¹⁵)^(2/3) = 7.09 mₑ.

With four different tenths of the k-points left out of the fit, though never the two at the edges, the conductivity mass is 7.796, 7.752, 7.744 and 7.707. Its largest change, 0.083 mₑ, is taken as the error from the sampling.

For electrons at 300 K, BoltzTraP2 returned these densities and conductivities, with σ/τ in 10¹⁶ S/(m s):

| Fermi level into the band (eV) | Electrons per cm³ | xx | xy | xz | yy | yz | zz |
| --- | --- | --- | --- | --- | --- | --- | --- |
| −0.209 | 1.36×10¹⁶ | 0.0194 | 0.0000 | 0.0061 | 0.0226 | 0.0000 | 0.0438 |
| −0.189 | 2.94×10¹⁶ | 0.0421 | 0.0000 | 0.0131 | 0.0490 | 0.0000 | 0.0949 |
| −0.169 | 6.38×10¹⁶ | 0.0912 | 0.0000 | 0.0285 | 0.1062 | 0.0000 | 0.2057 |
| −0.149 | 1.38×10¹⁷ | 0.1977 | 0.0000 | 0.0617 | 0.2301 | 0.0000 | 0.4457 |
| −0.129 | 2.99×10¹⁷ | 0.4279 | 0.0000 | 0.1336 | 0.4983 | 0.0000 | 0.9647 |
| −0.109 | 6.46×10¹⁷ | 0.9251 | 0.0000 | 0.2888 | 1.0772 | 0.0000 | 2.0853 |
| −0.089 | 1.39×10¹⁸ | 1.9934 | 0.0000 | 0.6222 | 2.3216 | 0.0000 | 4.4925 |
| −0.069 | 2.98×10¹⁸ | 4.2672 | 0.0000 | 1.3315 | 4.9717 | 0.0000 | 9.6121 |
| −0.049 | 6.29×10¹⁸ | 9.0113 | 0.0000 | 2.8098 | 10.5076 | 0.0000 | 20.2783 |
| −0.029 | 1.29×10¹⁹ | 18.5373 | 0.0000 | 5.7727 | 21.6507 | 0.0000 | 41.6344 |
| −0.009 | 2.54×10¹⁹ | 36.4374 | 0.0000 | 11.3191 | 42.6843 | 0.0000 | 81.5515 |
| +0.011 | 4.66×10¹⁹ | 66.9459 | 0.0000 | 20.7108 | 78.8085 | 0.0000 | 149.0090 |
| +0.031 | 7.87×10¹⁹ | 113.2540 | 0.0000 | 34.8281 | 134.2580 | 0.0000 | 250.2540 |

Between those rows, the 1.0×10¹⁷ electrons per cm³ of a net doping of 10¹⁷ have this σ/τ, in the same unit:

```
    0.1431     0.0000     0.0447
    0.0000     0.1666     0.0000
    0.0447     0.0000     0.3227
```

Dividing by ne²/mₑ = 0.2818, also in that unit, gives 1/m in 1/mₑ:

```
    0.508     0.000     0.159
    0.000     0.591     0.000
    0.159     0.000     1.145
```

Its principal masses are 0.85 along (0.23, 0.00, 0.97), 1.7 along [−1 1 0] and 2.1 along [2 2 −1]. The conductivity mass of grains side by side is their harmonic mean, 1.34 mₑ. The Fermi level lies 0.158 eV from the edge, inside the gap, where one parabolic band of free electrons would hold 5.60×10¹⁶ per cm³. The density-of-states mass is therefore (1.00×10¹⁷/5.60×10¹⁶)^(2/3) = 1.47 mₑ.

With four different tenths of the k-points left out of the fit, though never the two at the edges, the conductivity mass is 1.336, 1.338, 1.327 and 1.335. Its largest change, 0.0098 mₑ, is taken as the error from the sampling. BoltzTraP2's four fits and sums, for both carriers, took 19 s on 4 CPUs (AMD EPYC).

Hotter carriers reach further from the edge, where a band is no longer a parabola and other valleys begin:

| Carriers | T (K) | Lightest | Middle | Heaviest | Conductivity mass | Density-of-states mass |
| --- | --- | --- | --- | --- | --- | --- |
| holes | 300 | 4.45 | 10.9 | 13.7 | 7.71 | 7.09 |
| holes | 600 | 9.22 | 21.7 | 22.6 | 15.1 | 7.84 |
| holes | 900 | 15.0 | over 30 | over 30 | 23.1 | 7.90 |
| electrons | 300 | 0.846 | 1.69 | 2.12 | 1.34 | 1.47 |
| electrons | 600 | 0.895 | 1.72 | 2.17 | 1.39 | 1.47 |
| electrons | 900 | 1.03 | 2.04 | 2.47 | 1.61 | 1.53 |

### The undoped crystal

A band holds carriers as N = 2(m kT/2πħ²)^(3/2) levels at its edge would, with m the density-of-states mass above. Heat then excites nᵢ = √(N_c N_v) exp(−E_g/2kT) of each kind. The gap is 0.662 + 1.047 = 1.709 eV, with the correction from the dielectric-dependent hybrid of r²SCAN, and is kept at its value for atoms at rest. Hybrids differ in how much exact exchange they mix in, and so in the gap. In the calculation of this polymorph's optics, HSE06 widens it by 1.748 − 0.658 = 1.090 eV. That would multiply nᵢ at 300 K by exp((1.047 − 1.090) eV/2kT), which is about 0.44. That the two agree doesn't bound the gap's error.

| T (K) | N_c (per cm³) | N_v (per cm³) | E_g/2kT | nᵢ (per cm³) | Fermi level above the valence top (eV) |
| --- | --- | --- | --- | --- | --- |
| 300 | 4.48×10¹⁹ | 4.74×10²⁰ | 33.06 | 6.38×10⁵ | 0.885 |
| 600 | 1.27×10²⁰ | 1.56×10²¹ | 16.53 | 2.94×10¹³ | 0.920 |
| 900 | 2.46×10²⁰ | 2.90×10²¹ | 11.02 | 1.38×10¹⁶ | 0.950 |

### The Hall effect

With one kind of carrier alone, a Hall measurement gives n/r in place of the carriers' density n. With one time between collisions, the factor r is 1 for a single parabolic band, and departs from it where bands are warped or where light and heavy carriers conduct together. The sums were taken on a mesh of 75×75×63. For each carrier, S is the sum of v²(−∂f/∂E) along an axis, in 1/mₑ, and A is that of the slopes times the band's curvature in the plane of two axes, in 1/mₑ². For a field along axis 3, r₃ = A₁₂/(S₁S₂), and likewise for the others. None is given where the carriers would have to move along an axis with a mass over 3, since they would hop. A time that changes with energy would raise r. The fit and these sums took 19 s on 16 CPUs (AMD EPYC).

For electrons, axes 1, 2 and 3 lie along (0.23, 0.00, 0.97), [−1 1 0] and [2 2 −1].

| T (K) | Per cm³ | S₁ | S₂ | S₃ | A₂₃ | A₁₃ | A₁₂ | r₁ | r₂ | r₃ |
| --- | --- | --- | --- | --- | --- | --- | --- | --- | --- | --- |
| 300 | 10¹⁷ | 1.182 | 0.5913 | 0.4706 | 0.2774 | 0.5569 | 0.6978 | 1.00 | 1.00 | 1.00 |
| 300 | 10¹⁹ | 1.180 | 0.5933 | 0.4710 | 0.2785 | 0.5564 | 0.6989 | 1.00 | 1.00 | 1.00 |
| 300 | 10²⁰ | 1.162 | 0.6083 | 0.4733 | 0.2861 | 0.5508 | 0.7051 | 0.99 | 1.00 | 1.00 |
| 600 | 10¹⁷ | 1.118 | 0.5800 | 0.4602 | 0.2680 | 0.5204 | 0.6551 | 1.00 | 1.01 | 1.01 |
| 600 | 10¹⁹ | 1.116 | 0.5796 | 0.4599 | 0.2678 | 0.5194 | 0.6539 | 1.00 | 1.01 | 1.01 |
| 600 | 10²⁰ | 1.099 | 0.5746 | 0.4567 | 0.2642 | 0.5096 | 0.6409 | 1.01 | 1.01 | 1.01 |
| 900 | 10¹⁷ | 0.9732 | 0.4894 | 0.4042 | 0.2180 | 0.4269 | 0.5249 | 1.10 | 1.09 | 1.10 |
| 900 | 10¹⁹ | 0.9708 | 0.4880 | 0.4033 | 0.2172 | 0.4253 | 0.5227 | 1.10 | 1.09 | 1.10 |
| 900 | 10²⁰ | 0.9480 | 0.4739 | 0.3948 | 0.2093 | 0.4105 | 0.5017 | 1.12 | 1.10 | 1.12 |

### Limits

A mass's error bar is its largest change when a tenth of the k-points is left out of the fit. That covers the sampling alone, and not the functional or the model. No Boltzmann mobility is given for holes. The holes' conductivity mass is over 3 electron masses, so they would go only about an atomic spacing between collisions, and band transport doesn't describe them. No Boltzmann mobility is given for electrons. It would need the static permittivity and the elastic constants of this cell from DFT. Whether the crystal can be doped is a question for its defects.
